# Simulated properties of BaTi12Zn4, polymorph S688

BaTi12Zn4 is treated as an alloy, with no charges. A structure search gave the polymorphs and their orderings their names. “The learned potential” is the interatomic potential of that search. These logs supplement a report on the compound, whose other calculations supply the inputs that aren't derived here.

S688, an ordered state, as relaxed in r²SCAN+rVV10 with no U, in fractional coordinates:
Cm; a 48.741, b 4.489, c 5.669, α 90.0, β 90.1, γ 90.0
Ba 2a 0.480 0.000 0.792
Ba 2a 0.030 0.500 0.346
Ti 2a 0.188 0.000 0.190
Ti 2a 0.320 0.500 0.192
Ti 2a 0.428 0.500 0.397
Ti 2a 0.295 0.000 0.936
Ti 2a 0.213 0.500 0.439
Ti 2a 0.269 0.500 0.445
Ti 2a 0.242 0.000 0.191
Ti 2a 0.154 0.500 0.690
Ti 2a 0.380 0.500 0.724
Ti 2a 0.186 0.000 0.683
Ti 2a 0.355 0.000 0.455
Ti 2a 0.403 0.000 0.120
Ti 2a 0.132 0.000 0.420
Ti 2a 0.324 0.500 0.692
Ti 2a 0.083 0.000 0.749
Ti 2a 0.297 0.000 0.443
Ti 2a 0.212 0.500 0.936
Ti 2a 0.268 0.500 0.938
Ti 2a 0.241 0.000 0.689
Ti 2a 0.158 0.500 0.191
Ti 2a 0.375 0.500 0.207
Ti 2a 0.137 0.000 0.940
Ti 2a 0.106 0.500 0.037
Ti 2a 0.351 0.000 0.954
Zn 2a 0.082 0.000 0.227
Zn 2a 0.479 0.500 0.222
Zn 2a 0.031 0.000 0.917
Zn 2a 0.100 0.500 0.522
Zn 2a 0.429 0.500 0.924
Zn 2a 0.056 0.500 0.845
Zn 2a 0.454 0.000 0.291
Zn 2a 0.410 0.000 0.625
Ba has 6 neighbours at 3.09–3.98 Å (uncounted ones from 3.42, among them Ti); Ti has 10 to 13 neighbours at 2.60–3.24 Å (uncounted ones from 2.88); Zn has 7 to 9 neighbours at 2.58–3.53 Å (uncounted ones from 2.81).

A calculation below may use another cell or other axes, or relax the structure again.

## Thermal expansion and heat capacity of polymorph S688

The phonons here are calculated in the learned interatomic potential that was used for the structure search.

A harmonic crystal doesn't expand. A real one does because its frequencies change with strain, so that straining it can lower the phonons' free energy at the cost of some elastic energy. Two routes are taken. The first expands to first order about the static structure, which gives every direction. The second finds the least of the free energy over several volumes, which also gives the bulk modulus against temperature, but it keeps the static shape of the cell at each volume. Neither includes the change of frequency that the phonons' own amplitudes bring.

### Polymorph S688

The structure (Cm, 34 atoms) was taken from DFT and relaxed again in the learned potential, since phonons need a structure at rest in the forces that are used. Its volume went from 18.237 to 18.666 Å³ per atom, a change of 2.4%, and the furthest that an atom moved within the cell was 0.081 Å. The conventional cell is then a = 49.072, b = 4.538 and c = 5.701 Å, with α = 90.0°, β = 90.4° and γ = 90.0°.

The force constants come from moving each of the 34 atoms of the primitive cell by ±0.02 Å along three axes, in a supercell of 2312 atoms whose shortest repeat is 36.1 Å. On a mesh of 14×12×2 wave vectors, which avoids Γ, the frequencies reach 9.00 THz and average 5.03 THz. The lowest is 0.32 THz, so none is imaginary.

The mesh's modes are spread as follows, per atom of the crystal. Each mode is divided among the elements by their shares of its kinetic energy.

| Frequency (THz) | All | Ti | Zn | Ba |
| --- | --- | --- | --- | --- |
| 0.30 to 0.60 | 0.0026 | 0.0010 | 0.0010 | 0.0006 |
| 0.60 to 0.90 | 0.0102 | 0.0036 | 0.0040 | 0.0025 |
| 0.90 to 1.20 | 0.0336 | 0.0062 | 0.0142 | 0.0132 |
| 1.20 to 1.50 | 0.0410 | 0.0100 | 0.0154 | 0.0156 |
| 1.50 to 1.80 | 0.0676 | 0.0175 | 0.0245 | 0.0255 |
| 1.80 to 2.10 | 0.0544 | 0.0179 | 0.0203 | 0.0163 |
| 2.10 to 2.40 | 0.0793 | 0.0317 | 0.0325 | 0.0151 |
| 2.40 to 2.70 | 0.0959 | 0.0396 | 0.0412 | 0.0152 |
| 2.70 to 3.00 | 0.1211 | 0.0483 | 0.0559 | 0.0170 |
| 3.00 to 3.30 | 0.1394 | 0.0562 | 0.0661 | 0.0171 |
| 3.30 to 3.60 | 0.1429 | 0.0718 | 0.0602 | 0.0108 |
| 3.60 to 3.90 | 0.1602 | 0.0879 | 0.0652 | 0.0071 |
| 3.90 to 4.20 | 0.1425 | 0.0907 | 0.0479 | 0.0039 |
| 4.20 to 4.50 | 0.1504 | 0.1055 | 0.0417 | 0.0032 |
| 4.50 to 4.80 | 0.1640 | 0.1242 | 0.0363 | 0.0036 |
| 4.80 to 5.10 | 0.1665 | 0.1176 | 0.0432 | 0.0057 |
| 5.10 to 5.40 | 0.1395 | 0.1020 | 0.0350 | 0.0025 |
| 5.40 to 5.70 | 0.1201 | 0.0970 | 0.0224 | 0.0007 |
| 5.70 to 6.00 | 0.1345 | 0.1155 | 0.0186 | 0.0004 |
| 6.00 to 6.30 | 0.1294 | 0.1158 | 0.0134 | 0.0002 |
| 6.30 to 6.60 | 0.1063 | 0.0998 | 0.0064 | 0.0001 |
| 6.60 to 6.90 | 0.1215 | 0.1144 | 0.0070 | 0.0001 |
| 6.90 to 7.20 | 0.1527 | 0.1441 | 0.0085 | 0.0001 |
| 7.20 to 7.50 | 0.1893 | 0.1725 | 0.0167 | 0.0001 |
| 7.50 to 7.80 | 0.1038 | 0.1000 | 0.0038 | 0.0000 |
| 7.80 to 8.10 | 0.0970 | 0.0944 | 0.0026 | 0.0000 |
| 8.10 to 8.40 | 0.0672 | 0.0656 | 0.0016 | 0.0000 |
| 8.40 to 8.70 | 0.0371 | 0.0370 | 0.0002 | 0.0000 |
| 8.70 to 9.00 | 0.0301 | 0.0301 | 0.0000 | 0.0000 |

#### Heat capacity and entropy

With x = hν/kT, a mode adds k·x²eˣ/(eˣ − 1)² to the heat capacity, k[x/(eˣ − 1) − ln(1 − e⁻ˣ)] to the entropy, and hν/2 + kT ln(1 − e⁻ˣ) to the free energy. These are averaged over the mesh, and given per atom. The mean square frequency is 29.10 THz², which corresponds to a Debye temperature of (h/k)·√(5⟨ν²⟩/3) = 334 K.

| T (K) | Free energy (meV) | Energy (meV) | Entropy (k) | Cv (k) | Cv (J/(g K)) |
| --- | --- | --- | --- | --- | --- |
| 0 | 31.22 | 31.22 | 0.0000 | 0.0000 | 0.0000 |
| 30 | 31.13 | 31.44 | 0.1193 | 0.3017 | 0.0438 |
| 40 | 30.98 | 31.80 | 0.2387 | 0.5467 | 0.0794 |
| 50 | 30.71 | 32.39 | 0.3893 | 0.8141 | 0.1182 |
| 75 | 29.40 | 34.83 | 0.8407 | 1.4314 | 0.2079 |
| 100 | 27.07 | 38.43 | 1.3184 | 1.8828 | 0.2734 |
| 125 | 23.74 | 42.84 | 1.7734 | 2.1862 | 0.3175 |
| 150 | 19.46 | 47.78 | 2.1912 | 2.3894 | 0.3470 |
| 200 | 8.41 | 58.65 | 2.9151 | 2.6270 | 0.3815 |
| 250 | −5.48 | 70.26 | 3.5160 | 2.7514 | 0.3996 |
| 300 | −21.76 | 82.28 | 4.0245 | 2.8234 | 0.4100 |
| 350 | −40.07 | 94.55 | 4.4634 | 2.8685 | 0.4166 |
| 400 | −60.14 | 106.98 | 4.8485 | 2.8984 | 0.4209 |
| 450 | −81.79 | 119.52 | 5.1912 | 2.9192 | 0.4240 |
| 500 | −104.83 | 132.13 | 5.4996 | 2.9343 | 0.4261 |
| 600 | −154.60 | 157.51 | 6.0364 | 2.9541 | 0.4290 |
| 700 | −208.63 | 183.02 | 6.4928 | 2.9661 | 0.4308 |
| 800 | −266.33 | 208.62 | 6.8894 | 2.9740 | 0.4319 |
| 900 | −327.24 | 234.27 | 7.2400 | 2.9794 | 0.4327 |
| 1000 | −391.01 | 259.96 | 7.5542 | 2.9833 | 0.4333 |

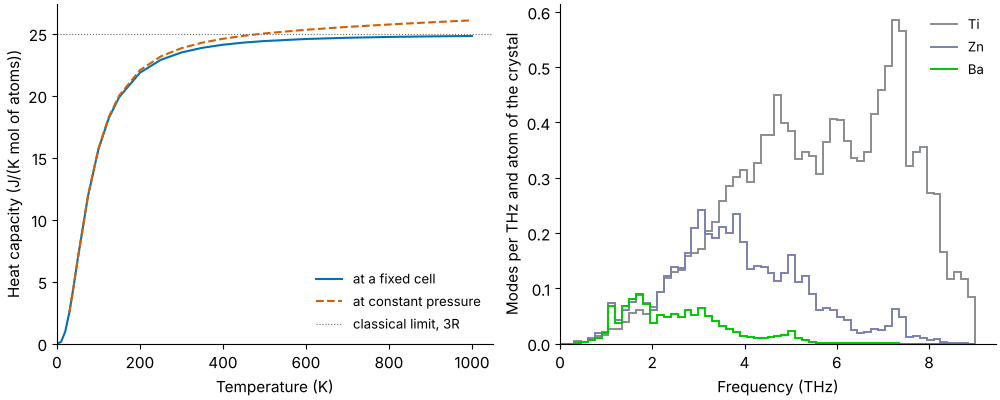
The lattice's heat capacity in S688 (left), and the density of the phonons from which it comes, divided among the elements by their shares of each mode's kinetic energy (right).

#### Stiffness

The cell was strained by ±0.6% in each of the six Voigt directions, with shears as engineering strains, and its atoms were relaxed each time. x, y and z are the Cartesian axes in which the conventional cell's unit vectors are a = (1.000, 0.000, −0.002), b = (0.000, 1.000, 0.000), c = (−0.004, 0.000, 1.000). Stresses are in GPa, and positive in tension.

| Strain | xx | yy | zz | yz | xz | xy | Energy (meV/atom) | Largest shift (Å) |
| --- | --- | --- | --- | --- | --- | --- | --- | --- |
| +xx | 0.656 | 0.319 | 0.234 | 0.000 | 0.042 | 0.000 | 0.232 | 0.029 |
| −xx | −0.708 | −0.341 | −0.246 | 0.000 | −0.038 | 0.000 | 0.245 | 0.025 |
| +yy | 0.320 | 0.808 | 0.253 | 0.000 | −0.060 | 0.000 | 0.283 | 0.018 |
| −yy | −0.341 | −0.825 | −0.264 | 0.000 | 0.066 | 0.000 | 0.285 | 0.019 |
| +zz | 0.235 | 0.253 | 0.946 | 0.000 | −0.064 | 0.000 | 0.333 | 0.035 |
| −zz | −0.246 | −0.263 | −0.978 | 0.000 | 0.072 | 0.000 | 0.340 | 0.038 |
| +yz | 0.000 | −0.004 | 0.000 | 0.254 | 0.000 | −0.044 | 0.087 | 0.013 |
| −yz | 0.000 | −0.004 | 0.000 | −0.254 | 0.000 | 0.044 | 0.087 | 0.013 |
| +xz | 0.035 | −0.062 | −0.067 | 0.000 | 0.107 | 0.000 | 0.037 | 0.032 |
| −xz | −0.045 | 0.063 | 0.070 | 0.000 | −0.109 | 0.000 | 0.038 | 0.030 |
| +xy | −0.001 | −0.004 | −0.001 | −0.045 | 0.000 | 0.286 | 0.098 | 0.013 |
| −xy | −0.001 | −0.004 | −0.001 | 0.045 | 0.000 | −0.286 | 0.098 | 0.013 |

Each column of the stiffness is the difference between two such stresses over 0.012. So C₁₁ = (0.656 − (−0.708))/0.012 = 113.7 GPa. Making the matrix symmetric and giving it the relaxed structure's symmetry changes no entry by more than 0.1 GPa.

| C (GPa) | xx | yy | zz | yz | xz | xy |
| --- | --- | --- | --- | --- | --- | --- |
| xx | 113.7 | 55.0 | 40.0 | 0.0 | 6.7 | 0.0 |
| yy | 55.0 | 136.1 | 43.1 | 0.0 | −10.5 | 0.0 |
| zz | 40.0 | 43.1 | 160.3 | 0.0 | −11.4 | 0.0 |
| yz | 0.0 | 0.0 | 0.0 | 42.4 | 0.0 | −7.4 |
| xz | 6.7 | −10.5 | −11.4 | 0.0 | 18.0 | 0.0 |
| xy | 0.0 | 0.0 | 0.0 | −7.4 | 0.0 | 47.7 |

Its least eigenvalue is 14.4 GPa, so it resists every strain. Its inverse is the compliance S, and one over the sum of S's upper left nine entries is the static bulk modulus under even pressure, 74.6 GPa.

#### Grüneisen parameters

The force constants were calculated again in each of the twelve strained cells. A mode with eigenvector e and angular frequency ω then has γᵢ = −⟨e|∂D/∂εᵢ|e⟩/(2ω²) = −∂ln ω/∂εᵢ, where D is the dynamical matrix, and its volume parameter is the mean of γ along x, y and z. The optical modes at Γ are these. Each tensor is given the relaxed structure's symmetry, since a supercell can have less. Modes within 0.005 THz share their mean.

| Mode | THz | Mostly | γ xx | γ yy | γ zz | γ volume |
| --- | --- | --- | --- | --- | --- | --- |
| 4 | 0.61 | Ti 53% | 5.03 | 0.68 | −3.32 | 0.80 |
| 5 | 0.89 | Ti 51% | 4.24 | 0.80 | 2.15 | 2.39 |
| 6 | 1.14 | Ti 51% | 1.56 | 1.75 | 0.42 | 1.24 |
| 7 | 1.23 | Ti 68% | 4.00 | 1.07 | −0.13 | 1.65 |
| 8 | 1.30 | Ti 49% | 0.50 | 2.25 | 0.64 | 1.13 |
| 9 | 1.56 | Zn 49% | 2.69 | 0.61 | 2.69 | 2.00 |
| 10 | 1.61 | Ba 68% | 1.63 | 2.47 | 0.28 | 1.46 |
| 11 | 1.62 | Ti 83% | 1.81 | 0.27 | 0.78 | 0.95 |
| 12 | 1.75 | Zn 49% | 5.97 | 1.80 | 1.10 | 2.95 |
| 13 | 1.92 | Ba 42% | 2.98 | 0.40 | 2.32 | 1.90 |
| 14 | 2.04 | Ba 46% | 2.75 | 1.15 | 0.96 | 1.62 |
| 15 | 2.15 | Ti 38% | 1.31 | 2.92 | 0.13 | 1.45 |
| 16 | 2.33 | Zn 48% | 3.52 | −0.51 | −0.99 | 0.67 |
| 17 | 2.41 | Zn 56% | 0.13 | 5.34 | −1.95 | 1.17 |
| 18 | 2.44 | Zn 57% | 2.97 | −0.13 | −4.64 | −0.60 |
| 19 | 2.45 | Ti 50% | 0.37 | 3.58 | −1.72 | 0.75 |
| 20 | 2.61 | Ti 83% | 0.91 | −2.45 | 0.50 | −0.35 |
| 21 | 2.71 | Ti 54% | 0.22 | 4.57 | −1.69 | 1.03 |
| 22 | 2.75 | Zn 69% | 1.40 | 0.75 | 1.06 | 1.07 |
| 23 | 2.80 | Zn 48% | 3.18 | 1.25 | −0.29 | 1.38 |
| 24 | 3.06 | Ti 64% | 1.57 | −0.64 | 1.49 | 0.81 |
| 25 | 3.12 | Zn 39% | 2.97 | 0.64 | 1.39 | 1.66 |
| 26 | 3.13 | Zn 53% | 3.19 | 1.24 | −0.08 | 1.45 |
| 27 | 3.25 | Zn 49% | 0.90 | 3.74 | 1.37 | 2.00 |
| 28 | 3.33 | Zn 53% | 2.44 | 1.14 | −0.07 | 1.17 |
| 29 | 3.42 | Ti 49% | 1.56 | −0.10 | 0.68 | 0.71 |
| 30 | 3.43 | Zn 60% | 0.55 | 3.74 | 1.08 | 1.79 |
| 31 | 3.55 | Ti 74% | 0.06 | 6.12 | −1.83 | 1.45 |
| 32 | 3.67 | Ti 56% | 0.27 | 3.94 | −0.01 | 1.40 |
| 33 | 3.72 | Zn 51% | 1.84 | 1.35 | −0.46 | 0.91 |
| 34 | 3.81 | Zn 69% | 1.90 | 1.83 | −1.07 | 0.89 |
| 35 | 3.85 | Ti 78% | −0.02 | 5.22 | −1.88 | 1.10 |
| 36 | 3.93 | Ti 55% | 2.22 | 0.92 | 1.43 | 1.52 |
| 37 | 4.01 | Ti 95% | −0.44 | 5.71 | −1.79 | 1.16 |
| 38 | 4.03 | Ti 59% | 1.27 | 0.46 | 1.35 | 1.02 |
| 39 | 4.11 | Zn 50% | 1.72 | 0.87 | 0.56 | 1.05 |
| 40 | 4.19 | Ti 89% | −0.06 | 6.00 | −1.00 | 1.65 |
| 41 | 4.33 | Ti 68% | 1.45 | 0.60 | 1.83 | 1.29 |
| 42 | 4.36 | Ti 94% | 0.08 | 6.05 | −0.66 | 1.82 |
| 43 | 4.47 | Ti 98% | 0.30 | 5.89 | −1.87 | 1.44 |
| 44 | 4.54 | Zn 69% | 2.18 | 1.52 | 0.91 | 1.54 |
| 45 | 4.59 | Ti 65% | 1.55 | 0.86 | 0.50 | 0.97 |
| 46 | 4.64 | Ti 81% | 0.54 | 0.80 | 1.12 | 0.82 |
| 47 | 4.65 | Ti 97% | 0.42 | 5.54 | −1.24 | 1.58 |
| 48 | 4.83 | Ti 98% | 0.16 | 6.55 | −0.37 | 2.11 |
| 49 | 4.87 | Ti 69% | 1.38 | 0.64 | 0.90 | 0.98 |
| 50 | 4.88 | Ti 80% | 0.51 | 1.45 | 1.27 | 1.08 |
| 51 | 4.98 | Ti 99% | −0.01 | 6.60 | −0.20 | 2.13 |
| 52 | 5.02 | Ti 50% | 1.92 | 0.61 | 1.00 | 1.17 |
| 53 | 5.06 | Zn 50% | 1.28 | 3.71 | −0.09 | 1.63 |
| 54 | 5.11 | Zn 55% | 1.49 | 1.19 | 1.68 | 1.45 |
| 55 | 5.14 | Zn 66% | 1.40 | 3.76 | 0.18 | 1.78 |
| 56 | 5.17 | Ti 78% | 1.06 | 1.32 | 0.98 | 1.12 |
| 57 | 5.20 | Ti 71% | 1.03 | 1.22 | 0.65 | 0.97 |
| 58 | 5.23 | Ti 63% | 1.07 | 1.06 | 1.28 | 1.14 |
| 59 | 5.33 | Ti 57% | 0.95 | 3.71 | −0.34 | 1.44 |
| 60 | 5.38 | Ti 85% | 0.79 | 1.24 | 0.53 | 0.85 |
| 61 | 5.43 | Ti 83% | 1.09 | 1.21 | 1.06 | 1.12 |
| 62 | 5.47 | Ti 88% | 0.53 | 4.66 | −1.42 | 1.25 |
| 63 | 5.61 | Ti 84% | 1.26 | 0.64 | 0.89 | 0.93 |
| 64 | 5.74 | Ti 90% | 1.62 | 0.63 | 0.81 | 1.02 |
| 65 | 5.84 | Ti 89% | 0.47 | 1.24 | 0.88 | 0.86 |
| 66 | 5.92 | Ti 61% | 0.98 | 3.27 | −0.55 | 1.23 |
| 67 | 5.99 | Ti 84% | 1.27 | 0.39 | 1.66 | 1.11 |
| 68 | 6.06 | Ti 84% | 0.98 | 0.76 | 1.70 | 1.15 |
| 69 | 6.14 | Ti 89% | 1.28 | 1.24 | 0.19 | 0.91 |
| 70 | 6.24 | Ti 70% | 1.28 | 2.84 | −0.21 | 1.30 |
| 71 | 6.25 | Ti 93% | 0.78 | 1.15 | 1.00 | 0.98 |
| 72 | 6.32 | Ti 97% | 1.03 | 1.43 | 0.66 | 1.04 |
| 73 | 6.42 | Ti 92% | 0.65 | 3.37 | −0.69 | 1.11 |
| 74 | 6.42 | Ti 82% | 0.88 | 1.05 | 1.76 | 1.23 |
| 75 | 6.49 | Ti 94% | 0.95 | 1.01 | 1.04 | 1.00 |
| 76 | 6.57 | Ti 93% | 1.43 | 0.26 | 0.96 | 0.88 |
| 77 | 6.65 | Ti 84% | 1.16 | 0.55 | 1.80 | 1.17 |
| 78 | 6.68 | Ti 93% | 1.25 | 0.43 | 1.23 | 0.97 |
| 79 | 6.76 | Ti 100% | 1.05 | 2.51 | 0.00 | 1.19 |
| 80 | 6.77 | Ti 87% | 1.32 | 0.77 | 1.74 | 1.27 |
| 81 | 7.04 | Ti 97% | 0.76 | 3.12 | −1.05 | 0.94 |
| 82 | 7.05 | Ti 96% | 0.73 | 2.46 | −0.33 | 0.95 |
| 83 | 7.07 | Ti 97% | 1.29 | 0.51 | 0.86 | 0.88 |
| 84 | 7.10 | Ti 98% | 0.57 | 0.29 | 2.69 | 1.18 |
| 85 | 7.28 | Ti 99% | 1.33 | 0.78 | −0.08 | 0.68 |
| 86 | 7.32 | Ti 99% | 1.53 | 0.51 | 0.60 | 0.88 |
| 87 | 7.36 | Ti 98% | 0.80 | 0.33 | 2.21 | 1.11 |
| 88 | 7.39 | Ti 73% | 0.70 | 3.59 | 1.71 | 2.00 |
| 89 | 7.43 | Ti 71% | 0.72 | 3.46 | 1.45 | 1.88 |
| 90 | 7.44 | Ti 100% | 1.13 | 0.18 | 2.53 | 1.28 |
| 91 | 7.55 | Ti 97% | 0.51 | 2.53 | 0.22 | 1.09 |
| 92 | 7.57 | Ti 98% | 0.67 | 0.80 | 1.70 | 1.06 |
| 93 | 7.60 | Ti 96% | 1.14 | 0.33 | 2.01 | 1.16 |
| 94 | 7.65 | Ti 94% | 1.41 | 0.27 | 1.18 | 0.95 |
| 95 | 7.80 | Ti 100% | 0.89 | 1.51 | −0.22 | 0.73 |
| 96 | 7.91 | Ti 96% | 1.14 | 0.96 | 0.86 | 0.99 |
| 97 | 7.96 | Ti 97% | 0.96 | 0.09 | 1.62 | 0.89 |
| 98 | 8.11 | Ti 98% | 1.22 | 0.79 | 1.17 | 1.06 |
| 99 | 8.33 | Ti 99% | 0.57 | 0.63 | 2.27 | 1.16 |
| 100 | 8.70 | Ti 100% | 0.99 | 0.11 | 2.24 | 1.11 |
| 101 | 8.79 | Ti 100% | 0.51 | 0.06 | 2.65 | 1.07 |
| 102 | 8.90 | Ti 100% | 0.36 | 0.10 | 3.00 | 1.15 |

Over the whole mesh, with the branches numbered by frequency at each wave vector:

| Branch | Range (THz) | Mean γ | Its standard deviation | Heat capacity at 300 K (k) | Mostly |
| --- | --- | --- | --- | --- | --- |
| 1 | 0.32 to 1.35 | −0.34 | 1.38 | 0.998 | Zn 44% |
| 2 | 0.40 to 1.56 | 0.84 | 1.03 | 0.996 | Ba 42% |
| 3 | 0.63 to 1.70 | 0.43 | 1.39 | 0.996 | Zn 41% |
| 4 | 0.73 to 1.85 | 1.31 | 0.59 | 0.995 | Ba 41% |
| 5 | 0.91 to 2.23 | 1.33 | 0.72 | 0.993 | Ba 40% |
| 6 | 0.97 to 2.36 | 1.18 | 0.46 | 0.992 | Zn 43% |
| 7 | 1.25 to 2.49 | 0.98 | 0.45 | 0.991 | Zn 39% |
| 8 | 1.43 to 2.71 | 1.07 | 0.35 | 0.990 | Zn 42% |
| 9 | 1.53 to 2.78 | 1.14 | 0.42 | 0.989 | Zn 43% |
| 10 | 1.60 to 2.85 | 1.15 | 0.46 | 0.988 | Zn 43% |
| 11 | 1.67 to 2.90 | 1.10 | 0.32 | 0.987 | Ti 44% |
| 12 | 1.71 to 2.97 | 1.24 | 0.34 | 0.986 | Ti 42% |
| 13 | 1.89 to 3.00 | 1.05 | 0.37 | 0.985 | Ti 46% |
| 14 | 2.03 to 3.06 | 1.01 | 0.36 | 0.984 | Zn 43% |
| 15 | 2.22 to 3.13 | 1.13 | 0.33 | 0.983 | Zn 44% |
| 16 | 2.35 to 3.16 | 1.15 | 0.39 | 0.983 | Zn 48% |
| 17 | 2.39 to 3.21 | 1.19 | 0.34 | 0.982 | Zn 48% |
| 18 | 2.44 to 3.31 | 1.17 | 0.29 | 0.981 | Zn 45% |
| 19 | 2.53 to 3.36 | 1.25 | 0.23 | 0.980 | Zn 48% |
| 20 | 2.65 to 3.39 | 1.25 | 0.40 | 0.979 | Zn 47% |
| 21 | 2.72 to 3.44 | 1.29 | 0.25 | 0.979 | Zn 45% |
| 22 | 2.77 to 3.46 | 1.32 | 0.25 | 0.978 | Zn 45% |
| 23 | 2.83 to 3.52 | 1.35 | 0.25 | 0.977 | Ti 44% |
| 24 | 3.03 to 3.56 | 1.36 | 0.28 | 0.976 | Ti 46% |
| 25 | 3.10 to 3.62 | 1.36 | 0.28 | 0.975 | Ti 48% |
| 26 | 3.15 to 3.70 | 1.32 | 0.28 | 0.974 | Ti 50% |
| 27 | 3.24 to 3.73 | 1.18 | 0.31 | 0.973 | Ti 55% |
| 28 | 3.28 to 3.79 | 1.14 | 0.27 | 0.972 | Ti 54% |
| 29 | 3.40 to 3.81 | 1.17 | 0.22 | 0.971 | Ti 52% |
| 30 | 3.48 to 3.86 | 1.09 | 0.20 | 0.970 | Ti 54% |
| 31 | 3.56 to 3.92 | 1.11 | 0.22 | 0.970 | Ti 54% |
| 32 | 3.69 to 3.95 | 1.11 | 0.18 | 0.969 | Ti 59% |
| 33 | 3.70 to 4.01 | 1.06 | 0.17 | 0.968 | Ti 54% |
| 34 | 3.78 to 4.07 | 1.05 | 0.20 | 0.967 | Ti 61% |
| 35 | 3.85 to 4.16 | 1.08 | 0.24 | 0.966 | Ti 63% |
| 36 | 3.89 to 4.21 | 1.04 | 0.24 | 0.965 | Ti 68% |
| 37 | 4.01 to 4.27 | 1.06 | 0.21 | 0.964 | Ti 65% |
| 38 | 4.04 to 4.31 | 1.09 | 0.18 | 0.963 | Ti 67% |
| 39 | 4.12 to 4.37 | 1.14 | 0.22 | 0.962 | Ti 72% |
| 40 | 4.19 to 4.49 | 1.22 | 0.23 | 0.961 | Ti 68% |
| 41 | 4.30 to 4.56 | 1.23 | 0.26 | 0.960 | Ti 69% |
| 42 | 4.37 to 4.61 | 1.22 | 0.31 | 0.959 | Ti 75% |
| 43 | 4.43 to 4.66 | 1.23 | 0.27 | 0.958 | Ti 74% |
| 44 | 4.46 to 4.70 | 1.22 | 0.28 | 0.957 | Ti 71% |
| 45 | 4.54 to 4.73 | 1.16 | 0.19 | 0.956 | Ti 76% |
| 46 | 4.58 to 4.79 | 1.14 | 0.23 | 0.955 | Ti 77% |
| 47 | 4.63 to 4.84 | 1.17 | 0.24 | 0.953 | Ti 78% |
| 48 | 4.68 to 4.88 | 1.24 | 0.28 | 0.953 | Ti 78% |
| 49 | 4.71 to 4.95 | 1.16 | 0.25 | 0.952 | Ti 76% |
| 50 | 4.77 to 5.03 | 1.23 | 0.21 | 0.950 | Ti 72% |
| 51 | 4.82 to 5.06 | 1.23 | 0.22 | 0.949 | Ti 71% |
| 52 | 4.85 to 5.12 | 1.17 | 0.22 | 0.948 | Ti 70% |
| 53 | 4.89 to 5.22 | 1.17 | 0.20 | 0.947 | Ti 69% |
| 54 | 4.96 to 5.28 | 1.12 | 0.18 | 0.946 | Ti 72% |
| 55 | 4.99 to 5.39 | 1.08 | 0.15 | 0.945 | Ti 74% |
| 56 | 5.03 to 5.45 | 1.09 | 0.14 | 0.943 | Ti 73% |
| 57 | 5.05 to 5.50 | 1.08 | 0.16 | 0.942 | Ti 74% |
| 58 | 5.08 to 5.54 | 1.11 | 0.14 | 0.941 | Ti 72% |
| 59 | 5.20 to 5.66 | 1.08 | 0.14 | 0.940 | Ti 76% |
| 60 | 5.27 to 5.72 | 1.03 | 0.12 | 0.938 | Ti 80% |
| 61 | 5.30 to 5.84 | 1.08 | 0.15 | 0.936 | Ti 81% |
| 62 | 5.40 to 5.89 | 1.03 | 0.13 | 0.935 | Ti 84% |
| 63 | 5.48 to 5.98 | 0.99 | 0.11 | 0.933 | Ti 84% |
| 64 | 5.59 to 6.01 | 1.05 | 0.10 | 0.931 | Ti 85% |
| 65 | 5.64 to 6.06 | 1.08 | 0.10 | 0.930 | Ti 86% |
| 66 | 5.66 to 6.09 | 1.08 | 0.11 | 0.929 | Ti 86% |
| 67 | 5.78 to 6.15 | 1.11 | 0.11 | 0.927 | Ti 87% |
| 68 | 5.86 to 6.26 | 1.05 | 0.09 | 0.926 | Ti 89% |
| 69 | 5.90 to 6.32 | 1.06 | 0.13 | 0.924 | Ti 89% |
| 70 | 5.98 to 6.35 | 1.09 | 0.12 | 0.923 | Ti 87% |
| 71 | 6.04 to 6.38 | 1.01 | 0.10 | 0.921 | Ti 92% |
| 72 | 6.15 to 6.47 | 1.03 | 0.10 | 0.919 | Ti 93% |
| 73 | 6.23 to 6.54 | 0.97 | 0.10 | 0.917 | Ti 93% |
| 74 | 6.37 to 6.65 | 1.02 | 0.09 | 0.915 | Ti 93% |
| 75 | 6.47 to 6.81 | 1.05 | 0.09 | 0.912 | Ti 95% |
| 76 | 6.55 to 6.86 | 1.08 | 0.10 | 0.910 | Ti 95% |
| 77 | 6.59 to 6.91 | 1.03 | 0.10 | 0.909 | Ti 95% |
| 78 | 6.65 to 6.97 | 1.11 | 0.15 | 0.907 | Ti 92% |
| 79 | 6.71 to 7.02 | 1.11 | 0.10 | 0.905 | Ti 93% |
| 80 | 6.75 to 7.06 | 1.14 | 0.12 | 0.903 | Ti 94% |
| 81 | 6.81 to 7.15 | 1.06 | 0.11 | 0.902 | Ti 95% |
| 82 | 6.85 to 7.20 | 1.02 | 0.11 | 0.900 | Ti 94% |
| 83 | 6.92 to 7.29 | 1.15 | 0.19 | 0.899 | Ti 94% |
| 84 | 7.00 to 7.30 | 1.15 | 0.18 | 0.898 | Ti 93% |
| 85 | 7.02 to 7.32 | 1.19 | 0.25 | 0.896 | Ti 91% |
| 86 | 7.05 to 7.35 | 1.26 | 0.21 | 0.895 | Ti 91% |
| 87 | 7.14 to 7.41 | 1.17 | 0.19 | 0.894 | Ti 92% |
| 88 | 7.19 to 7.43 | 1.22 | 0.26 | 0.892 | Ti 91% |
| 89 | 7.26 to 7.46 | 1.21 | 0.26 | 0.891 | Ti 92% |
| 90 | 7.31 to 7.66 | 1.21 | 0.20 | 0.889 | Ti 93% |
| 91 | 7.32 to 7.86 | 1.10 | 0.13 | 0.887 | Ti 96% |
| 92 | 7.34 to 7.88 | 1.10 | 0.17 | 0.885 | Ti 95% |
| 93 | 7.37 to 7.91 | 1.04 | 0.11 | 0.883 | Ti 95% |
| 94 | 7.44 to 8.02 | 1.02 | 0.13 | 0.881 | Ti 95% |
| 95 | 7.46 to 8.09 | 0.97 | 0.15 | 0.879 | Ti 98% |
| 96 | 7.48 to 8.13 | 0.99 | 0.13 | 0.877 | Ti 97% |
| 97 | 7.63 to 8.28 | 1.00 | 0.05 | 0.874 | Ti 97% |
| 98 | 7.69 to 8.56 | 0.98 | 0.07 | 0.871 | Ti 98% |
| 99 | 7.80 to 8.80 | 0.98 | 0.08 | 0.866 | Ti 99% |
| 100 | 7.93 to 8.88 | 1.03 | 0.08 | 0.861 | Ti 99% |
| 101 | 8.09 to 8.98 | 1.03 | 0.09 | 0.859 | Ti 99% |
| 102 | 8.11 to 9.00 | 1.02 | 0.11 | 0.856 | Ti 99% |

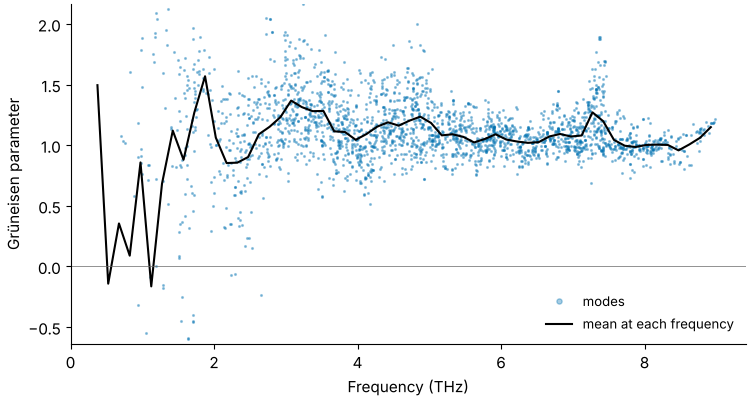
The volume Grüneisen parameters of 2,500 modes of S688 picked at random from the mesh, of which 33 lie outside the plot. A positive one softens as the crystal swells. Modes with a negative one hold 1.3% of the heat capacity at 300 K.

#### Expansion to first order

Warming at a fixed cell builds up a thermal pressure, positive in compression, whose slope with temperature is Σ c·γᵢ/V over the modes, where c is a mode's heat capacity. Letting the cell yield turns that into α = S·Σ c·γ/V. At 300 K, Cv = 2.8234 k per atom and V = 18.666 Å³ per atom, so Cv/V = 2.0884 MPa/K.

| Direction | γ, weighted by heat capacity | Thermal pressure's slope (MPa/K) | α (10⁻⁶/K) |
| --- | --- | --- | --- |
| xx | 1.252 | 2.615 | 20.77 |
| yy | 1.352 | 2.824 | 9.96 |
| zz | 0.703 | 1.469 | −1.30 |
| yz | 0.000 | 0.000 | 0.00 |
| xz | −0.290 | −0.605 | −36.39 |
| xy | 0.000 | 0.000 | 0.00 |

The first three add up to a volume coefficient of 29.4×10⁻⁶/K, and the shears are engineering strains. The tensor's principal values are −11.5, 10.0, 31.0×10⁻⁶/K. Zero-point motion alone swells the static cell by 0.38% in volume. The heat capacity at constant pressure adds T·V·α·C·α, which is 0.0416 k per atom at 300 K.

| T (K) | γ = αBV/Cv | α along a (10⁻⁶/K) | along b | along c | α volume | Volume over the static one (%) | Cp (J/(K mol of atoms)) |
| --- | --- | --- | --- | --- | --- | --- | --- |
| 30 | 0.889 | 5.36 | −0.94 | −1.67 | 2.66 | 0.383 | 2.510 |
| 40 | 0.971 | 8.12 | −0.46 | −2.28 | 5.26 | 0.387 | 4.550 |
| 50 | 1.008 | 10.38 | 0.50 | −2.60 | 8.14 | 0.393 | 6.778 |
| 75 | 1.039 | 14.29 | 3.29 | −2.65 | 14.76 | 0.422 | 11.932 |
| 100 | 1.047 | 16.62 | 5.47 | −2.33 | 19.55 | 0.466 | 15.715 |
| 125 | 1.049 | 18.06 | 6.93 | −2.01 | 22.75 | 0.519 | 18.272 |
| 150 | 1.050 | 18.98 | 7.90 | −1.76 | 24.89 | 0.578 | 19.999 |
| 200 | 1.051 | 20.02 | 9.04 | −1.44 | 27.38 | 0.710 | 22.047 |
| 250 | 1.051 | 20.56 | 9.62 | −1.25 | 28.69 | 0.850 | 23.153 |
| 300 | 1.051 | 20.86 | 9.96 | −1.14 | 29.44 | 0.996 | 23.821 |
| 350 | 1.051 | 21.05 | 10.18 | −1.07 | 29.91 | 1.144 | 24.264 |
| 400 | 1.051 | 21.18 | 10.32 | −1.03 | 30.22 | 1.295 | 24.580 |
| 450 | 1.051 | 21.26 | 10.41 | −0.99 | 30.44 | 1.446 | 24.820 |
| 500 | 1.051 | 21.33 | 10.48 | −0.97 | 30.60 | 1.599 | 25.011 |
| 600 | 1.051 | 21.41 | 10.58 | −0.94 | 30.81 | 1.906 | 25.307 |
| 700 | 1.051 | 21.46 | 10.63 | −0.92 | 30.93 | 2.215 | 25.537 |
| 800 | 1.051 | 21.49 | 10.67 | −0.90 | 31.01 | 2.525 | 25.732 |
| 900 | 1.051 | 21.52 | 10.70 | −0.89 | 31.07 | 2.835 | 25.906 |
| 1000 | 1.051 | 21.53 | 10.71 | −0.89 | 31.11 | 3.146 | 26.067 |

Under 30 K the mesh is too coarse for the few modes that count.

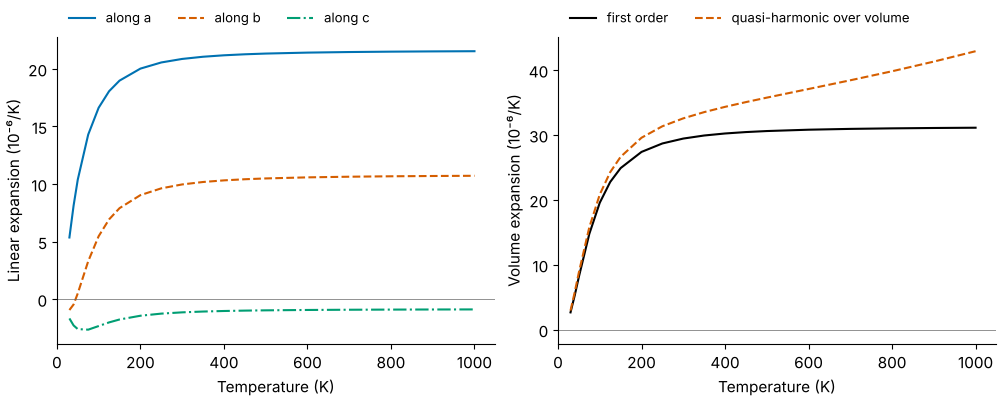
The coefficients of thermal expansion of S688, along the conventional cell's axes to first order (left) and of its volume (right). The quasi-harmonic curve ends where its least free energy leaves the volumes in the fit, or at 1,000 K.

#### The quasi-harmonic approximation over volume

At each of these volumes the cell's shape and the atoms were relaxed in the static potential, and the phonons were calculated again. Energies are in meV per atom, the static one being measured from the static minimum.

| Change (%) | Volume (Å³/atom) | Static energy | Static pressure (GPa) | Lowest mode (THz) | Mean (THz) | Phonons' free energy at 0 K | 300 K | 600 K | 900 K | In the fit |
| --- | --- | --- | --- | --- | --- | --- | --- | --- | --- | --- |
| −3.5 | 18.013 | 5.77 | 2.947 | 0.35 | 5.233 | 32.46 | −18.59 | −148.55 | −318.24 | yes |
| −2.0 | 18.293 | 1.82 | 1.599 | 0.33 | 5.144 | 31.91 | −19.97 | −151.18 | −322.16 | yes |
| −1.0 | 18.479 | 0.44 | 0.772 | 0.33 | 5.087 | 31.55 | −20.88 | −152.92 | −324.74 | yes |
| 0.0 | 18.666 | 0.00 | 0.000 | 0.32 | 5.032 | 31.22 | −21.76 | −154.60 | −327.24 | yes |
| 1.0 | 18.853 | 0.42 | −0.720 | 0.32 | 4.981 | 30.90 | −22.58 | −156.17 | −329.57 | yes |
| 2.0 | 19.039 | 1.66 | −1.393 | 0.31 | 4.929 | 30.57 | −23.47 | −157.88 | −332.13 | yes |
| 3.5 | 19.319 | 4.90 | −2.288 | 0.29 | 4.849 | 30.08 | −24.89 | −160.62 | −336.20 | yes |
| 5.0 | 19.599 | 9.58 | −3.042 | 0.28 | 4.781 | 29.66 | −26.12 | −162.99 | −339.73 | yes |
| 7.0 | 19.973 | 17.65 | −3.820 | 0.23 | 4.696 | 29.13 | −27.87 | −166.40 | −344.82 | yes |
| 9.5 | 20.439 | 29.77 | −4.449 | 0.14 | 4.611 | 28.60 | −29.89 | −170.35 | −350.71 | yes |

The static energy is fitted by a third-order Birch–Murnaghan curve, which gives the calculated pressures within 0.13 GPa, and the phonons' free energy by a parabola, which misses it at 300 K by at most 0.062 meV per atom. Their sum F is least at the equilibrium volume. There B = V·∂²F/∂V², α = (∂s/∂V)/B with s the entropy, and Cp = Cv + T·V·B·α².

| T (K) | Volume (Å³/atom) | B (GPa) | α volume (10⁻⁶/K) | The same to first order | Cp (J/(K mol of atoms)) |
| --- | --- | --- | --- | --- | --- |
| 0 | 18.7280 | 74.2 | 0.0 | 0.0 | 0.000 |
| 50 | 18.7311 | 74.0 | 8.8 | 8.1 | 6.819 |
| 75 | 18.7365 | 73.7 | 15.8 | 14.8 | 11.979 |
| 100 | 18.7450 | 73.3 | 20.8 | 19.6 | 15.752 |
| 125 | 18.7560 | 72.8 | 24.3 | 22.8 | 18.294 |
| 150 | 18.7681 | 72.4 | 26.6 | 24.9 | 20.005 |
| 200 | 18.7942 | 71.5 | 29.6 | 27.4 | 22.025 |
| 250 | 18.8233 | 70.5 | 31.3 | 28.7 | 23.108 |
| 300 | 18.8530 | 69.5 | 32.6 | 29.4 | 23.756 |
| 350 | 18.8846 | 68.5 | 33.5 | 29.9 | 24.182 |
| 400 | 18.9167 | 67.5 | 34.3 | 30.2 | 24.484 |
| 450 | 18.9495 | 66.5 | 35.1 | 30.4 | 24.712 |
| 500 | 18.9828 | 65.5 | 35.7 | 30.6 | 24.894 |
| 600 | 19.0520 | 63.4 | 37.1 | 30.8 | 25.178 |
| 700 | 19.1242 | 61.3 | 38.4 | 30.9 | 25.406 |
| 800 | 19.1988 | 59.2 | 39.8 | 31.0 | 25.608 |
| 900 | 19.2771 | 57.1 | 41.3 | 31.1 | 25.801 |
| 1000 | 19.3584 | 54.9 | 42.9 | 31.1 | 25.993 |

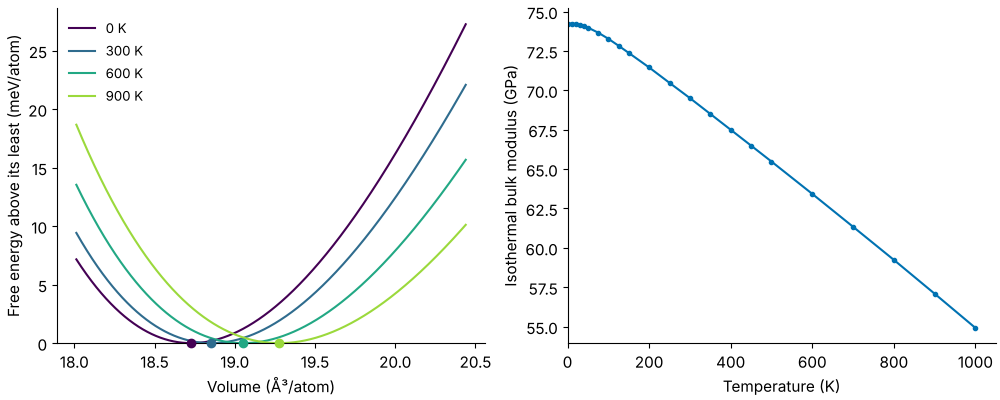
The fitted quasi-harmonic free energy of S688 against volume, each curve measured from its own lowest value, with a dot on each minimum that lies inside the range (left). The bulk modulus is the curvature at the minimum (right).

#### Error bars

The first-order calculation was repeated with a supercell of 952 atoms, a mesh of 12×8×2 and strains of ±1.0%. Its lowest mode is 0.36 THz. At 300 K the two runs give the following.

| Run | α along a (10⁻⁶/K) | along b | along c | α volume | γ = αBV/Cv | Static B (GPa) | Cp (J/(K mol of atoms)) | Entropy (J/(K mol of atoms)) |
| --- | --- | --- | --- | --- | --- | --- | --- | --- |
| Main | 20.86 | 9.96 | −1.14 | 29.44 | 1.05 | 74.56 | 23.82 | 33.46 |
| Repeated | 21.37 | 9.19 | −0.27 | 30.05 | 1.08 | 74.73 | 23.83 | 33.46 |

The fit over volume was repeated without an outer volume.

| Fit | B (GPa) | α volume (10⁻⁶/K) |
| --- | --- | --- |
| All volumes | 69.51 | 32.55 |
| Without the smallest | 71.14 | 31.76 |
| Without the largest | 69.06 | 32.78 |

The potential was tested against r²SCAN+rVV10 in a cell of 34 atoms of S688, at rest and with every atom moved at random by about 0.06 Å along each axis, one way and then the opposite way. The part of the forces that changes sign is harmonic, and the part that keeps its sign is anharmonic.

| Part | DFT's rms force (eV/Å) | The potential's over DFT's, by least squares | Rms miss |
| --- | --- | --- | --- |
| Harmonic | 0.4431 | 1.06 | 10% |
| Anharmonic | 0.0688 | 0.97 | 27% |

Scaling each set of constants to match DFT gives a further row. The expansion goes as the cubic constants over the square of the harmonic ones, γ as their plain ratio, B as the harmonic ones, and the entropy as −1.5R times their logarithm.

| Value | Source | Arithmetic | Change |
| --- | --- | --- | --- |
| Volume expansion, first order (10⁻⁶/K) | supercell, mesh and strain | 30.05 − 29.44 | 0.61 |
| Volume expansion, first order (10⁻⁶/K) | the two theories | 32.55 − 29.44 | 3.11 |
| Volume expansion, first order (10⁻⁶/K) | the overall force ratio to DFT | 29.44 × (1.06²/0.97 − 1) | 4.66 |
| Volume expansion, quasi-harmonic over volume (10⁻⁶/K) | the two theories | 29.44 − 32.55 | −3.11 |
| Volume expansion, quasi-harmonic over volume (10⁻⁶/K) | the fit's range | 31.76 − 32.55 | −0.79 |
| Volume expansion, quasi-harmonic over volume (10⁻⁶/K) | the overall force ratio to DFT | 32.55 × (1.06²/0.97 − 1) | 5.15 |
| Grüneisen parameter, αBV/Cv | supercell, mesh and strain | 1.08 − 1.05 | 0.03 |
| Grüneisen parameter, αBV/Cv | the two theories | 3.11 × 0.0357, which is BV/Cv in 10⁶ K | 0.11 |
| Grüneisen parameter, αBV/Cv | the overall force ratio to DFT | 1.05 × (1.06/0.97 − 1) | 0.10 |
| Cp (J/(K mol of atoms)) | supercell, mesh and strain | 23.83 − 23.82 | 0.01 |
| Cp (J/(K mol of atoms)) | the expansion's bar | 2 × 5.64/52.53 × 0.35, which is Cp − Cv; 52.53 is the sum of the principal expansions without their signs | 0.08 |
| Vibrational entropy (J/(K mol of atoms)) | supercell, mesh and strain | 33.46 − 33.46 | 0.00 |
| Vibrational entropy (J/(K mol of atoms)) | the overall force ratio to DFT | 1.5R × ln 1.06 | 0.73 |
| Static bulk modulus (GPa) | supercell, mesh and strain | 74.73 − 74.56 | 0.17 |
| Static bulk modulus (GPa) | the overall force ratio to DFT | 74.56 × (1/1.06 − 1) | −4.22 |
| Bulk modulus, quasi-harmonic over volume (GPa) | the fit's range | 71.14 − 69.51 | 1.63 |
| Bulk modulus, quasi-harmonic over volume (GPa) | the overall force ratio to DFT | 69.51 × (1/1.06 − 1) | −3.93 |

A value's bar is the root of the sum of the squares of its changes, and at least one in the last place that is printed.

### The polymorph's values

| At 300 K | Value | Error bar | The bar covers |
| --- | --- | --- | --- |
| Volume expansion, first order (10⁻⁶/K) | 29.4 | ±5.6 | supercell, mesh and strain; the two theories; the overall force ratio to DFT |
| Volume expansion, quasi-harmonic over volume (10⁻⁶/K) | 32.6 | ±6.1 | the two theories; the fit's range; the overall force ratio to DFT |
| Grüneisen parameter, αBV/Cv | 1.05 | ±0.15 | supercell, mesh and strain; the two theories; the overall force ratio to DFT |
| Cp (J/(K mol of atoms)) | 23.82 | ±0.08 | supercell, mesh and strain; the expansion's bar |
| Vibrational entropy (J/(K mol of atoms)) | 33.46 | ±0.73 | supercell, mesh and strain; the overall force ratio to DFT |
| Static bulk modulus (GPa) | 74.6 | ±4.2 | supercell, mesh and strain; the overall force ratio to DFT |
| Bulk modulus, quasi-harmonic over volume (GPa) | 69.5 | ±4.3 | the fit's range; the overall force ratio to DFT |
| Cp (J/(g K)) | 0.416 | ±0.001 | supercell, mesh and strain; the expansion's bar |
| Debye temperature of the hot limit, from the mean square frequency (K) | 334 | not calculated | nothing |

The linear expansion of S688 at 300 K, to first order and in 10⁻⁶/K, is:

| Run | Along a | Along b | Along c | Least principal value | Middle | Greatest |
| --- | --- | --- | --- | --- | --- | --- |
| Main | 20.9 | 10.0 | −1.1 | −11.5 | 10.0 | 31.0 |
| Repeated with other settings | 21.4 | 9.2 | −0.3 | −11.1 | 9.2 | 31.9 |

No bar covers anharmonicity beyond the quasi-harmonic level or the functional's error. The test against DFT enters only as overall ratios of the forces in a fixed cell, and strains nothing, so the potential's error can be far over these bars, most of all in the bulk modulus. Values above room temperature assume that the phase survives. The electrons' heat capacity is left out.

## Thermal conductivity of the lattice of polymorph S688

The phonons here are calculated in the learned interatomic potential that was used for the structure search.

Phonons carry heat in two ways. Each mode travels as a particle until it is scattered, which gives κ = Σ c·v·v·τ/V from its heat capacity c, group velocity v and lifetime τ. Where branches lie closer together than their widths, heat also passes between them like a wave. That second part, the coherence, comes from the terms of the Green–Kubo formula that join two different branches at one wave vector, each weighted by a Lorentzian of their difference in frequency with the sum of their widths. It is negligible in simple crystals, but its share grows with temperature, and it can dominate in large or soft cells. Both need the modes' widths, and so the cubic part of the energy.

### Polymorph S688

The structure (34 atoms in the primitive cell) is at rest in the potential, and its harmonic constants come from a supercell of 2312 atoms.

#### How anharmonic it is

Six supercells were drawn at each temperature from the harmonic phonons' own distribution of displacements, with zero-point motion and without modes under 0.3 THz. The measure is the rms of the force that the harmonic constants miss, over the rms of the whole force. The test's supercell is smaller than the phonons', and has harmonic constants of its own. Perturbation theory is taken here to be rough where that passes 0.4.

| T (K) | All atoms | Ti | Zn | Ba |
| --- | --- | --- | --- | --- |
| 100 | 0.145 | 0.143 | 0.157 | 0.142 |
| 300 | 0.231 | 0.224 | 0.265 | 0.202 |
| 600 | 0.300 | 0.290 | 0.345 | 0.274 |

#### Third-order force constants

Each atom of the primitive cell was moved by ±0.03 Å along each axis, together with each atom within 5.83 Å of it, in a supercell of 272 atoms. That took 61,848 supercells. From the force F on a third atom, Φ = −[F(+,+) − F(+,−) − F(−,+) + F(−,−)]/(4h²), where h is the step. The constants were kept for the 43,498 ordered sets of three atoms, the first in the primitive cell, that all lie within that range of one another. They should not depend on the order of the three, and averaging over the orders changed them by 4.57%. They should also sum to zero over any one atom, since moving the whole crystal costs nothing. The cut-off breaks that rule slightly, and restoring it changed them by 3.15%.

#### Widths

A mode decays into two others, or merges with one, at a rate given by the golden rule, and its width is that rate over 2π. The sum runs over a mesh of 160 wave vectors, of which 55 are distinct, with tetrahedra for the conservation of energy. Natural isotopes add a width that doesn't depend on temperature. Widths here are full widths in THz, and a lifetime is τ = 1/(2π × width). These are the optical modes at Γ. The rule fails for a mode that is wider than its frequency, and overstates the isotopes' width in a flat branch.

| Mode | THz | Width at 100 K | 300 K | 600 K | From isotopes | Lifetime at 300 K (ps) |
| --- | --- | --- | --- | --- | --- | --- |
| 4 | 0.61 | 0.0160 | 0.0553 | 0.1122 | 0.0000 | 2.88 |
| 5 | 0.89 | 0.0047 | 0.0167 | 0.0340 | 0.0000 | 9.52 |
| 6 | 1.14 | 0.0055 | 0.0214 | 0.0440 | 0.0000 | 7.43 |
| 7 | 1.23 | 0.0311 | 0.1098 | 0.2234 | 0.0000 | 1.45 |
| 8 | 1.30 | 0.0062 | 0.0251 | 0.0517 | 0.0000 | 6.34 |
| 9 | 1.56 | 0.0196 | 0.0676 | 0.1374 | 0.0002 | 2.35 |
| 10 | 1.61 | 0.0189 | 0.0658 | 0.1338 | 0.0001 | 2.41 |
| 11 | 1.62 | 0.0314 | 0.1119 | 0.2280 | 0.0001 | 1.42 |
| 12 | 1.75 | 0.0164 | 0.0552 | 0.1120 | 0.0003 | 2.87 |
| 13 | 1.92 | 0.0148 | 0.0524 | 0.1068 | 0.0003 | 3.02 |
| 14 | 2.04 | 0.0145 | 0.0490 | 0.0993 | 0.0001 | 3.24 |
| 15 | 2.15 | 0.0144 | 0.0541 | 0.1109 | 0.0003 | 2.93 |
| 16 | 2.33 | 0.0733 | 0.2343 | 0.4721 | 0.0011 | 0.676 |
| 17 | 2.41 | 0.0293 | 0.1071 | 0.2189 | 0.0005 | 1.48 |
| 18 | 2.44 | 0.0707 | 0.2302 | 0.4649 | 0.0013 | 0.688 |
| 19 | 2.45 | 0.0175 | 0.0665 | 0.1365 | 0.0005 | 2.38 |
| 20 | 2.61 | 0.0515 | 0.1653 | 0.3336 | 0.0003 | 0.961 |
| 21 | 2.71 | 0.0276 | 0.1037 | 0.2125 | 0.0011 | 1.52 |
| 22 | 2.75 | 0.0127 | 0.0433 | 0.0879 | 0.0016 | 3.54 |
| 23 | 2.80 | 0.0320 | 0.1027 | 0.2071 | 0.0016 | 1.53 |
| 24 | 3.06 | 0.0197 | 0.0704 | 0.1438 | 0.0016 | 2.21 |
| 25 | 3.12 | 0.0155 | 0.0539 | 0.1098 | 0.0026 | 2.82 |
| 26 | 3.13 | 0.0277 | 0.0893 | 0.1802 | 0.0031 | 1.72 |
| 27 | 3.25 | 0.0202 | 0.0768 | 0.1576 | 0.0015 | 2.03 |
| 28 | 3.33 | 0.0270 | 0.0875 | 0.1766 | 0.0035 | 1.75 |
| 29 | 3.42 | 0.0275 | 0.0916 | 0.1855 | 0.0020 | 1.70 |
| 30 | 3.43 | 0.0218 | 0.0844 | 0.1736 | 0.0025 | 1.83 |
| 31 | 3.55 | 0.0320 | 0.1250 | 0.2573 | 0.0024 | 1.25 |
| 32 | 3.67 | 0.0227 | 0.0891 | 0.1834 | 0.0020 | 1.75 |
| 33 | 3.72 | 0.0301 | 0.1030 | 0.2091 | 0.0048 | 1.48 |
| 34 | 3.81 | 0.0337 | 0.1141 | 0.2313 | 0.0099 | 1.28 |
| 35 | 3.85 | 0.0227 | 0.0906 | 0.1870 | 0.0032 | 1.70 |
| 36 | 3.93 | 0.0284 | 0.0970 | 0.1969 | 0.0033 | 1.59 |
| 37 | 4.01 | 0.0208 | 0.0840 | 0.1736 | 0.0027 | 1.84 |
| 38 | 4.03 | 0.0218 | 0.0754 | 0.1535 | 0.0048 | 1.98 |
| 39 | 4.11 | 0.0343 | 0.1158 | 0.2350 | 0.0027 | 1.34 |
| 40 | 4.19 | 0.0230 | 0.0890 | 0.1831 | 0.0035 | 1.72 |
| 41 | 4.33 | 0.0352 | 0.1144 | 0.2310 | 0.0035 | 1.35 |
| 42 | 4.36 | 0.0224 | 0.0827 | 0.1694 | 0.0062 | 1.79 |
| 43 | 4.47 | 0.0200 | 0.0757 | 0.1554 | 0.0045 | 1.99 |
| 44 | 4.54 | 0.0272 | 0.0872 | 0.1760 | 0.0040 | 1.74 |
| 45 | 4.59 | 0.0448 | 0.1393 | 0.2801 | 0.0051 | 1.10 |
| 46 | 4.64 | 0.0295 | 0.0954 | 0.1926 | 0.0039 | 1.60 |
| 47 | 4.65 | 0.0182 | 0.0664 | 0.1359 | 0.0063 | 2.19 |
| 48 | 4.83 | 0.0181 | 0.0642 | 0.1309 | 0.0078 | 2.21 |
| 49 | 4.87 | 0.0338 | 0.1078 | 0.2174 | 0.0024 | 1.44 |
| 50 | 4.88 | 0.0251 | 0.0789 | 0.1589 | 0.0021 | 1.96 |
| 51 | 4.98 | 0.0194 | 0.0706 | 0.1445 | 0.0036 | 2.14 |
| 52 | 5.02 | 0.0322 | 0.0985 | 0.1978 | 0.0052 | 1.53 |
| 53 | 5.06 | 0.0479 | 0.1425 | 0.2851 | 0.0048 | 1.08 |
| 54 | 5.11 | 0.0264 | 0.0787 | 0.1575 | 0.0052 | 1.90 |
| 55 | 5.14 | 0.0469 | 0.1379 | 0.2755 | 0.0088 | 1.09 |
| 56 | 5.17 | 0.0253 | 0.0781 | 0.1569 | 0.0052 | 1.91 |
| 57 | 5.20 | 0.0286 | 0.0876 | 0.1759 | 0.0029 | 1.76 |
| 58 | 5.23 | 0.0287 | 0.0859 | 0.1720 | 0.0035 | 1.78 |
| 59 | 5.33 | 0.0558 | 0.1675 | 0.3355 | 0.0085 | 0.904 |
| 60 | 5.38 | 0.0194 | 0.0588 | 0.1180 | 0.0033 | 2.56 |
| 61 | 5.43 | 0.0296 | 0.0873 | 0.1745 | 0.0033 | 1.76 |
| 62 | 5.47 | 0.0463 | 0.1475 | 0.2975 | 0.0034 | 1.05 |
| 63 | 5.61 | 0.0332 | 0.0981 | 0.1962 | 0.0030 | 1.57 |
| 64 | 5.74 | 0.0367 | 0.1073 | 0.2143 | 0.0076 | 1.39 |
| 65 | 5.84 | 0.0348 | 0.0999 | 0.1991 | 0.0035 | 1.54 |
| 66 | 5.92 | 0.0484 | 0.1376 | 0.2738 | 0.0050 | 1.12 |
| 67 | 5.99 | 0.0519 | 0.1477 | 0.2941 | 0.0033 | 1.05 |
| 68 | 6.06 | 0.0534 | 0.1489 | 0.2956 | 0.0035 | 1.04 |
| 69 | 6.14 | 0.0323 | 0.0904 | 0.1797 | 0.0048 | 1.67 |
| 70 | 6.24 | 0.0963 | 0.2610 | 0.5168 | 0.0034 | 0.602 |
| 71 | 6.25 | 0.0364 | 0.0998 | 0.1979 | 0.0052 | 1.51 |
| 72 | 6.32 | 0.0377 | 0.1040 | 0.2064 | 0.0076 | 1.43 |
| 73 | 6.42 | 0.0535 | 0.1468 | 0.2912 | 0.0025 | 1.07 |
| 74 | 6.42 | 0.0719 | 0.1937 | 0.3833 | 0.0067 | 0.794 |
| 75 | 6.49 | 0.0413 | 0.1122 | 0.2221 | 0.0082 | 1.32 |
| 76 | 6.57 | 0.0494 | 0.1318 | 0.2605 | 0.0066 | 1.15 |
| 77 | 6.65 | 0.0564 | 0.1505 | 0.2973 | 0.0093 | 0.996 |
| 78 | 6.68 | 0.0526 | 0.1388 | 0.2740 | 0.0052 | 1.10 |
| 79 | 6.76 | 0.0504 | 0.1305 | 0.2569 | 0.0036 | 1.19 |
| 80 | 6.77 | 0.0563 | 0.1473 | 0.2903 | 0.0107 | 1.01 |
| 81 | 7.04 | 0.0610 | 0.1635 | 0.3232 | 0.0056 | 0.942 |
| 82 | 7.05 | 0.0838 | 0.2224 | 0.4391 | 0.0275 | 0.637 |
| 83 | 7.07 | 0.0643 | 0.1656 | 0.3259 | 0.0086 | 0.914 |
| 84 | 7.10 | 0.0953 | 0.2441 | 0.4799 | 0.0152 | 0.614 |
| 85 | 7.28 | 0.0704 | 0.1782 | 0.3500 | 0.0116 | 0.838 |
| 86 | 7.32 | 0.0747 | 0.1892 | 0.3714 | 0.0147 | 0.781 |
| 87 | 7.36 | 0.0521 | 0.1320 | 0.2592 | 0.0071 | 1.14 |
| 88 | 7.39 | 0.0746 | 0.1912 | 0.3759 | 0.0442 | 0.676 |
| 89 | 7.43 | 0.0753 | 0.1901 | 0.3731 | 0.0508 | 0.661 |
| 90 | 7.44 | 0.0731 | 0.1827 | 0.3580 | 0.0053 | 0.847 |
| 91 | 7.55 | 0.0540 | 0.1384 | 0.2721 | 0.0097 | 1.07 |
| 92 | 7.57 | 0.0633 | 0.1589 | 0.3117 | 0.0064 | 0.963 |
| 93 | 7.60 | 0.0768 | 0.1914 | 0.3749 | 0.0162 | 0.767 |
| 94 | 7.65 | 0.0635 | 0.1582 | 0.3100 | 0.0273 | 0.858 |
| 95 | 7.80 | 0.0841 | 0.2064 | 0.4036 | 0.0180 | 0.709 |
| 96 | 7.91 | 0.0722 | 0.1795 | 0.3515 | 0.0191 | 0.802 |
| 97 | 7.96 | 0.0559 | 0.1379 | 0.2698 | 0.0129 | 1.06 |
| 98 | 8.11 | 0.0818 | 0.2021 | 0.3954 | 0.0647 | 0.597 |
| 99 | 8.33 | 0.0565 | 0.1384 | 0.2704 | 0.0179 | 1.02 |
| 100 | 8.70 | 0.0697 | 0.1647 | 0.3205 | 0.0150 | 0.886 |
| 101 | 8.79 | 0.0482 | 0.1136 | 0.2209 | 0.0198 | 1.19 |
| 102 | 8.90 | 0.0450 | 0.1049 | 0.2037 | 0.0210 | 1.26 |

Over the whole mesh at 300 K, with the branches numbered by frequency and the means weighted by heat capacity:

| Branch | Mean THz | Heat capacity (kJ/(m³ K)) | Mean speed (km/s) | Mean width (THz) | Particle conductivity (mW/(m K)) |
| --- | --- | --- | --- | --- | --- |
| 1 | 1.02 | 21.6 | 0.885 | 0.0549 | 57.2 |
| 2 | 1.26 | 21.5 | 0.880 | 0.0740 | 62.4 |
| 3 | 1.44 | 21.5 | 0.921 | 0.0913 | 48.6 |
| 4 | 1.59 | 21.6 | 0.761 | 0.0519 | 33.7 |
| 5 | 1.78 | 21.6 | 0.972 | 0.0733 | 45.8 |
| 6 | 1.89 | 21.6 | 1.036 | 0.0837 | 30.6 |
| 7 | 2.06 | 21.6 | 1.089 | 0.0860 | 47.7 |
| 8 | 2.18 | 21.5 | 0.893 | 0.0909 | 18.6 |
| 9 | 2.28 | 21.5 | 0.960 | 0.1048 | 20.5 |
| 10 | 2.37 | 21.5 | 1.018 | 0.0928 | 22.0 |
| 11 | 2.46 | 21.5 | 1.061 | 0.0969 | 17.4 |
| 12 | 2.55 | 21.5 | 0.909 | 0.0853 | 16.8 |
| 13 | 2.64 | 21.4 | 0.952 | 0.0950 | 16.0 |
| 14 | 2.72 | 21.4 | 0.864 | 0.0963 | 14.7 |
| 15 | 2.79 | 21.4 | 0.829 | 0.0962 | 12.5 |
| 16 | 2.86 | 21.4 | 0.678 | 0.1011 | 7.5 |
| 17 | 2.92 | 21.4 | 0.710 | 0.1069 | 8.6 |
| 18 | 2.99 | 21.3 | 0.696 | 0.0986 | 8.4 |
| 19 | 3.05 | 21.3 | 0.722 | 0.0992 | 9.0 |
| 20 | 3.12 | 21.3 | 0.808 | 0.1030 | 11.2 |
| 21 | 3.18 | 21.3 | 0.630 | 0.1004 | 7.6 |
| 22 | 3.23 | 21.3 | 0.659 | 0.1026 | 8.3 |
| 23 | 3.30 | 21.3 | 0.645 | 0.1014 | 8.4 |
| 24 | 3.38 | 21.2 | 0.590 | 0.0942 | 7.6 |
| 25 | 3.44 | 21.2 | 0.541 | 0.1037 | 5.8 |
| 26 | 3.51 | 21.2 | 0.481 | 0.1025 | 4.6 |
| 27 | 3.57 | 21.2 | 0.461 | 0.0987 | 4.3 |
| 28 | 3.63 | 21.2 | 0.397 | 0.1028 | 3.5 |
| 29 | 3.69 | 21.1 | 0.329 | 0.1061 | 2.2 |
| 30 | 3.75 | 21.1 | 0.418 | 0.1134 | 3.1 |
| 31 | 3.80 | 21.1 | 0.369 | 0.1180 | 1.8 |
| 32 | 3.86 | 21.1 | 0.323 | 0.1177 | 1.6 |
| 33 | 3.92 | 21.1 | 0.323 | 0.1142 | 1.9 |
| 34 | 3.98 | 21.0 | 0.414 | 0.1117 | 3.0 |
| 35 | 4.04 | 21.0 | 0.394 | 0.1072 | 2.6 |
| 36 | 4.10 | 21.0 | 0.345 | 0.1056 | 2.5 |
| 37 | 4.16 | 21.0 | 0.355 | 0.1033 | 2.6 |
| 38 | 4.22 | 20.9 | 0.296 | 0.1078 | 1.5 |
| 39 | 4.28 | 20.9 | 0.311 | 0.1034 | 1.7 |
| 40 | 4.34 | 20.9 | 0.402 | 0.1052 | 3.0 |
| 41 | 4.41 | 20.9 | 0.297 | 0.0992 | 1.3 |
| 42 | 4.46 | 20.9 | 0.296 | 0.0986 | 1.5 |
| 43 | 4.52 | 20.8 | 0.329 | 0.0963 | 1.9 |
| 44 | 4.56 | 20.8 | 0.356 | 0.0964 | 2.1 |
| 45 | 4.63 | 20.8 | 0.291 | 0.1019 | 2.2 |
| 46 | 4.68 | 20.8 | 0.323 | 0.1022 | 2.0 |
| 47 | 4.73 | 20.7 | 0.279 | 0.1032 | 1.3 |
| 48 | 4.79 | 20.7 | 0.255 | 0.1073 | 1.2 |
| 49 | 4.84 | 20.7 | 0.317 | 0.1058 | 1.6 |
| 50 | 4.90 | 20.7 | 0.295 | 0.1053 | 1.5 |
| 51 | 4.95 | 20.7 | 0.268 | 0.1084 | 1.1 |
| 52 | 5.00 | 20.6 | 0.362 | 0.1048 | 2.4 |
| 53 | 5.06 | 20.6 | 0.360 | 0.1082 | 2.0 |
| 54 | 5.11 | 20.6 | 0.385 | 0.1061 | 2.6 |
| 55 | 5.18 | 20.6 | 0.428 | 0.1145 | 2.9 |
| 56 | 5.24 | 20.5 | 0.435 | 0.1087 | 3.0 |
| 57 | 5.29 | 20.5 | 0.456 | 0.1088 | 5.5 |
| 58 | 5.36 | 20.5 | 0.387 | 0.1185 | 3.0 |
| 59 | 5.42 | 20.4 | 0.593 | 0.1092 | 5.1 |
| 60 | 5.49 | 20.4 | 0.387 | 0.1104 | 2.4 |
| 61 | 5.57 | 20.4 | 0.538 | 0.1107 | 3.9 |
| 62 | 5.64 | 20.3 | 0.533 | 0.1144 | 5.9 |
| 63 | 5.71 | 20.3 | 0.585 | 0.1143 | 4.5 |
| 64 | 5.79 | 20.3 | 0.405 | 0.1219 | 2.2 |
| 65 | 5.85 | 20.2 | 0.500 | 0.1253 | 3.3 |
| 66 | 5.90 | 20.2 | 0.408 | 0.1236 | 2.3 |
| 67 | 5.97 | 20.2 | 0.458 | 0.1374 | 2.8 |
| 68 | 6.04 | 20.1 | 0.401 | 0.1333 | 1.9 |
| 69 | 6.10 | 20.1 | 0.468 | 0.1323 | 2.9 |
| 70 | 6.17 | 20.1 | 0.364 | 0.1463 | 1.8 |
| 71 | 6.24 | 20.0 | 0.388 | 0.1272 | 2.5 |
| 72 | 6.31 | 20.0 | 0.349 | 0.1180 | 1.9 |
| 73 | 6.39 | 20.0 | 0.410 | 0.1253 | 3.1 |
| 74 | 6.48 | 19.9 | 0.380 | 0.1273 | 1.9 |
| 75 | 6.58 | 19.9 | 0.451 | 0.1282 | 2.5 |
| 76 | 6.68 | 19.8 | 0.438 | 0.1289 | 2.4 |
| 77 | 6.74 | 19.8 | 0.347 | 0.1252 | 1.7 |
| 78 | 6.80 | 19.7 | 0.410 | 0.1377 | 1.9 |
| 79 | 6.87 | 19.7 | 0.348 | 0.1417 | 1.2 |
| 80 | 6.94 | 19.7 | 0.352 | 0.1617 | 1.2 |
| 81 | 7.01 | 19.6 | 0.359 | 0.1546 | 1.3 |
| 82 | 7.05 | 19.6 | 0.351 | 0.1534 | 1.2 |
| 83 | 7.10 | 19.6 | 0.381 | 0.1565 | 1.3 |
| 84 | 7.15 | 19.5 | 0.339 | 0.1662 | 1.0 |
| 85 | 7.21 | 19.5 | 0.352 | 0.1753 | 1.3 |
| 86 | 7.25 | 19.5 | 0.326 | 0.1727 | 1.3 |
| 87 | 7.30 | 19.4 | 0.266 | 0.1690 | 0.6 |
| 88 | 7.35 | 19.4 | 0.259 | 0.1854 | 0.8 |
| 89 | 7.39 | 19.4 | 0.230 | 0.1899 | 0.5 |
| 90 | 7.46 | 19.3 | 0.299 | 0.1914 | 0.8 |
| 91 | 7.56 | 19.3 | 0.394 | 0.1834 | 1.3 |
| 92 | 7.62 | 19.2 | 0.421 | 0.1876 | 1.4 |
| 93 | 7.68 | 19.2 | 0.521 | 0.1793 | 2.3 |
| 94 | 7.75 | 19.2 | 0.432 | 0.1902 | 1.5 |
| 95 | 7.82 | 19.1 | 0.638 | 0.1802 | 3.7 |
| 96 | 7.89 | 19.1 | 0.528 | 0.1737 | 2.3 |
| 97 | 8.00 | 19.0 | 0.694 | 0.1888 | 6.3 |
| 98 | 8.11 | 18.9 | 0.784 | 0.1831 | 7.9 |
| 99 | 8.27 | 18.8 | 0.850 | 0.1680 | 5.7 |
| 100 | 8.43 | 18.7 | 0.868 | 0.1727 | 7.7 |
| 101 | 8.50 | 18.7 | 0.889 | 0.1591 | 7.5 |
| 102 | 8.61 | 18.6 | 0.806 | 0.1601 | 5.6 |

The heat capacity comes to 2.09 MJ/(m³ K), and the last column to 0.749 W/(m K). The mean mode moves at 0.52 km/s and has a width of 0.12 THz, against a mean spacing between branches of 9.00/102 = 0.088 THz. Weighted by the particle conductivity, the median speed is 1.56 km/s, the median lifetime 2.2 ps and the median mean free path 3.3 nm.

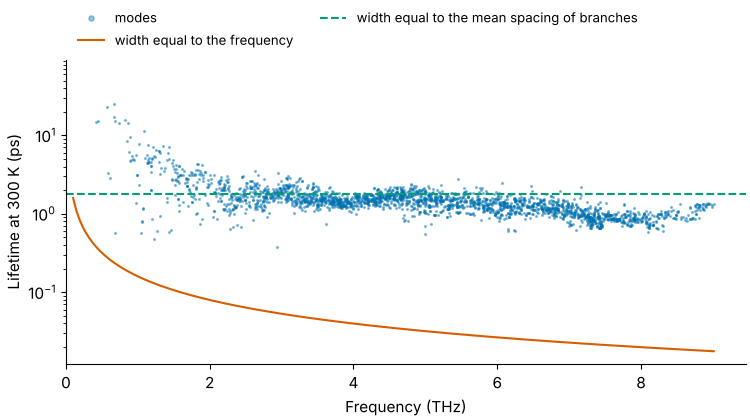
The lifetimes at 300 K of 2,500 modes of S688, picked at random from the mesh's distinct wave vectors. Modes below the dashed line overlap their neighbours, as do some above it where branches crowd. Below the solid line a mode would hardly oscillate, and none of those drawn lies there.

#### The conductivity

Conductivities are in W/(m K). x, y and z are the Cartesian axes in which the conventional cell's unit vectors are a = (1.000, 0.000, −0.002), b = (0.000, 1.000, 0.000), c = (−0.004, 0.000, 1.000).

| T (K) | xx | yy | zz | yz | xz | xy | Mean as particles | Mean between branches | Mean in total | Width ÷ frequency, capped at 100%, mean by heat capacity |
| --- | --- | --- | --- | --- | --- | --- | --- | --- | --- | --- |
| 50 | 1.407 | 6.263 | 6.798 | 0.000 | −0.216 | 0.000 | 4.746 | 0.076 | 4.823 | 0.4% |
| 100 | 0.665 | 2.999 | 3.622 | 0.000 | −0.084 | 0.000 | 2.157 | 0.272 | 2.428 | 0.9% |
| 150 | 0.533 | 2.209 | 2.794 | 0.000 | −0.058 | 0.000 | 1.451 | 0.394 | 1.845 | 1.3% |
| 200 | 0.492 | 1.839 | 2.367 | 0.000 | −0.048 | 0.000 | 1.104 | 0.462 | 1.566 | 1.7% |
| 300 | 0.470 | 1.464 | 1.897 | 0.000 | −0.038 | 0.000 | 0.749 | 0.528 | 1.277 | 2.6% |
| 400 | 0.468 | 1.266 | 1.632 | 0.000 | −0.034 | 0.000 | 0.566 | 0.556 | 1.122 | 3.5% |
| 500 | 0.471 | 1.140 | 1.459 | 0.000 | −0.031 | 0.000 | 0.455 | 0.568 | 1.023 | 4.3% |
| 600 | 0.475 | 1.052 | 1.334 | 0.000 | −0.029 | 0.000 | 0.381 | 0.573 | 0.954 | 5.2% |
| 750 | 0.480 | 0.957 | 1.198 | 0.000 | −0.026 | 0.000 | 0.305 | 0.573 | 0.879 | 6.5% |
| 900 | 0.484 | 0.890 | 1.099 | 0.000 | −0.025 | 0.000 | 0.255 | 0.569 | 0.824 | 7.8% |

At 300 K the principal values are 0.469, 1.46 and 1.90, and the terms between branches give 41% of the mean. From 300 to 600 K the mean goes as T to the power −0.42, where particles with a classical heat capacity would give −1. The value at 50 K hangs on few modes, and is the least sure.

With the heat capacity C, the mean conductivity gives the diffusivity κ/C, which sets how fast a change of temperature spreads, and the effusivity √(κC), which sets how much heat a surface takes up.

| T (K) | κ (W/(m K)) | C (MJ/(m³ K)) | Diffusivity (mm²/s) | Effusivity (W √s/(m² K)) |
| --- | --- | --- | --- | --- |
| 100 | 2.43 | 1.39 | 1.74 | 1840 |
| 300 | 1.28 | 2.09 | 0.612 | 1630 |
| 600 | 0.954 | 2.18 | 0.436 | 1440 |

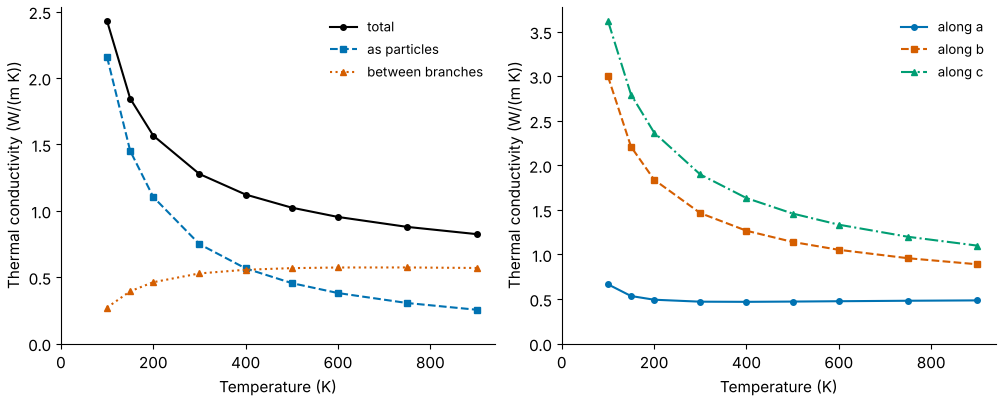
The lattice's thermal conductivity of S688, from the first run (on a mesh, with Lorentzian lines), as the mean over directions with its two parts (left), and in total along the conventional cell's axes (right).

#### Which phonons carry it

| Frequency (THz) | Particle conductivity at 300 K (mW/(m K)) |
| --- | --- |
| 0.00 to 0.45 | 0.4 |
| 0.45 to 0.90 | 100.9 |
| 0.90 to 1.35 | 107.2 |
| 1.35 to 1.80 | 111.6 |
| 1.80 to 2.25 | 71.7 |
| 2.25 to 2.70 | 61.5 |
| 2.70 to 3.15 | 64.6 |
| 3.15 to 3.61 | 41.0 |
| 3.61 to 4.06 | 16.4 |
| 4.06 to 4.51 | 14.6 |
| 4.51 to 4.96 | 14.5 |
| 4.96 to 5.41 | 23.0 |
| 5.41 to 5.86 | 23.6 |
| 5.86 to 6.31 | 16.2 |
| 6.31 to 6.76 | 13.0 |
| 6.76 to 7.21 | 11.4 |
| 7.21 to 7.66 | 6.8 |
| 7.66 to 8.11 | 23.4 |
| 8.11 to 8.56 | 18.8 |
| 8.56 to 9.01 | 7.9 |

| Mean free path up to (nm) | Share of the particle conductivity |
| --- | --- |
| 0.24 | 0.4% |
| 0.48 | 2.6% |
| 0.96 | 11.4% |
| 1.9 | 30.8% |
| 3.9 | 54.9% |
| 7.7 | 67.0% |
| 15 | 80.2% |
| 31 | 90.7% |

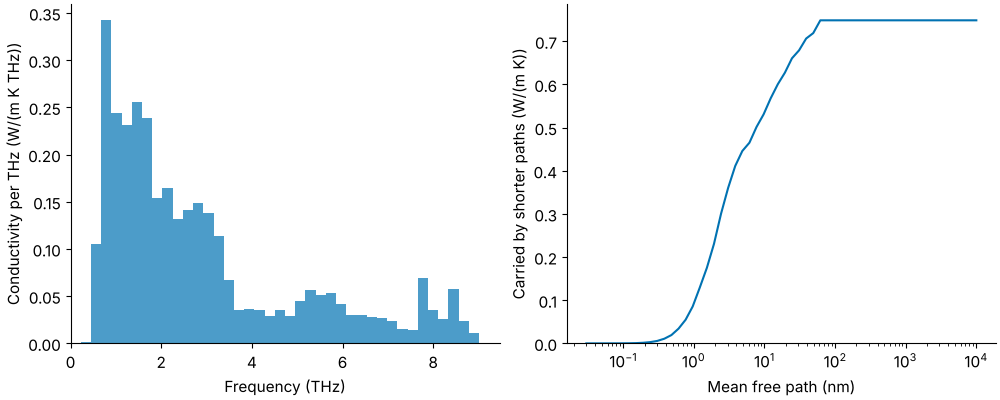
Which phonons of S688 carry the particle part of the conductivity at 300 K, by frequency (left) and accumulated over mean free path (right). Half of it comes from under 2.1 THz, and half from paths shorter than 3.3 nm.

Walls a distance L apart add a rate of about v/L to each mode. This is the mean conductivity with them, taking the terms between branches as unchanged, beside that of an isotopically pure crystal.

| T (K) | Large crystal | L = 10 nm | L = 30 nm | L = 100 nm | L = 1,000 nm | No isotopes |
| --- | --- | --- | --- | --- | --- | --- |
| 100 | 2.43 | 1.10 | 1.53 | 1.94 | 2.35 | 2.51 |
| 300 | 1.28 | 1.02 | 1.14 | 1.22 | 1.27 | 1.29 |
| 600 | 0.954 | 0.867 | 0.912 | 0.938 | 0.952 | 0.957 |

#### Convergence

At 300 K, as means over directions in W/(m K):

| Run | Wave vectors | Range of the constants (Å) | As particles | Between branches | Total |
| --- | --- | --- | --- | --- | --- |
| Main | 160 | 5.83 | 0.749 | 0.528 | 1.277 |
| Coarser mesh | 60 | 5.83 | 0.623 | 0.532 | 1.155 |
| Coarser mesh and shorter range | 60 | 4.78 | 0.667 | 0.528 | 1.195 |

The conductivity of S688 by mesh, at 300 K in W/(m K):

| Run | Wave vectors | Of those, on the line through Γ along the cell's longest repeat | Along that repeat | Along a | Along b | Along c | Mean | Largest share of the particle part in one mode and its images |
| --- | --- | --- | --- | --- | --- | --- | --- | --- |
| Main | 160 | 2 | 0.470 | 0.470 | 1.46 | 1.90 | 1.28 | 3% |
| Second run | 252 | 6 | 1.48 | 1.49 | 1.34 | 1.82 | 1.55 | 15% |

The bar below also uses the test against r²SCAN+rVV10 that was made for the thermal expansion, in which the potential's harmonic forces were 1.06 times DFT's, and its anharmonic ones 0.97 times.

The runs' differences give an error bar on the mean at 300 K. Where the finer mesh gives more, what a mesh misses is taken to go as its spacing. The particle part goes as the harmonic constants to the power 3.5, over the square of the cubic ones, and the coherence roughly as the root of the harmonic ones. Scaling each set to match DFT's forces gives the last two rows.

| Source | Arithmetic | Change (W/(m K)) |
| --- | --- | --- |
| Mesh, carried on to an endless one | (1.277 − 1.155)/(∛(160/60) − 1) | 0.315 |
| Range of the constants | 1.195 − 1.155 | 0.040 |
| The potential against DFT, in the particle part | 0.749 × (0.97²/1.06^3.5 − 1) | −0.174 |
| The potential against DFT, in the coherence | 0.528 × (1/√1.06 − 1) | −0.015 |

The root of the sum of their squares is 0.362 W/(m K).

A finite mesh misses the longest sound waves, and relaxation times treat collisions that keep the crystal momentum as if they resisted the flow. Both tend to make the value too low, and leaving out four-phonon scattering and defects makes it too high.

### The polymorph's values

At 300 K the mean is 1.3 ± 0.4 W/(m K). That bar is the mean's alone, and covers the mesh and the range of the third-order constants, and the potential's difference from DFT. It doesn't cover the harmonic supercell's size, four-phonon scattering, the shift of frequencies with temperature or defects, which may matter more.

At 300 K S688 conducts 0.470, 1.46 and 1.90 W/(m K) along its conventional axes a, b and c. Half of its particle part comes from mean free paths under 3.3 nm, and grains of 30 nm would bring the mean down to 1.14 W/(m K).



Further known sources of error: the mesh of k-points or wave vectors.

## Inelastic neutron scattering of polymorph S688

The phonons here are calculated in the learned interatomic potential that was used for the structure search.

A neutron that creates a phonon loses that phonon's energy, so the scattering at each momentum transfer Q maps the spectrum. For one mode of angular frequency ω and eigenvector e, the strength is |Σ b·exp(−Q·U·Q/2)·(Q·e)/√m|²·(n + 1)·ħ/(2ω). Σ runs over the primitive cell's N atoms, b is the natural element's coherent scattering length in pymatgen's table, U the atom's mean square displacement, m its mass and n the mode's occupation. The dynamical matrix is taken at Q with the atoms' positions in its phases, so e already holds the phase factor through which the atoms interfere. S(Q, E) is the sum of the strengths in an energy bin, averaged over the directions of Q, and divided by N and by the bin's width. Modes under 0.1 THz are left out.

### Polymorph S688

The phonons are the learned potential's, from a supercell of 2312 atoms. In each of 40 shells of Q, 0.25 1/Å thick, 100 vectors were drawn at random. The table gives S(Q, E) in thousandths of fm² per meV and atom, averaged over ranges of Q in 1/Å. Empty rows are skipped. Below the optical modes the scattering comes from few of the vectors, and is the least sure. Warming fills the low modes, but its thermal factor also weakens every one-phonon line, so the warm spectrum can lie under the cold one at high energies.

| Energy (meV) | 20 K, Q 0 to 2 | 20 K, Q 2 to 4 | 20 K, Q 4 to 6 | 20 K, Q 6 to 8 | 20 K, Q 8 to 10 | 300 K, Q 2 to 10 |
| --- | --- | --- | --- | --- | --- | --- |
| 0.0 to 1.0 | 0.1 | 0.3 | 2.3 | 2.3 | 10.5 | 22.8 |
| 1.0 to 1.9 | 0.1 | 2.5 | 13.1 | 12.9 | 13.5 | 72.0 |
| 1.9 to 2.9 | 0.5 | 5.8 | 15.9 | 14.9 | 29.5 | 89.2 |
| 2.9 to 3.9 | 0.8 | 7.7 | 16.9 | 30.4 | 45.6 | 101.4 |
| 3.9 to 4.8 | 1.5 | 14.4 | 40.9 | 57.7 | 109.7 | 172.0 |
| 4.8 to 5.8 | 1.5 | 12.7 | 33.6 | 61.3 | 90.1 | 141.7 |
| 5.8 to 6.8 | 2.2 | 15.3 | 40.7 | 72.1 | 113.9 | 153.9 |
| 6.8 to 7.7 | 2.1 | 15.0 | 39.4 | 71.5 | 113.5 | 137.5 |
| 7.7 to 8.7 | 1.5 | 10.0 | 26.3 | 52.6 | 81.0 | 90.8 |
| 8.7 to 9.7 | 2.2 | 14.1 | 38.1 | 68.1 | 108.1 | 112.0 |
| 9.7 to 10.6 | 2.8 | 16.7 | 40.6 | 75.4 | 118.7 | 115.8 |
| 10.6 to 11.6 | 2.7 | 16.3 | 42.7 | 77.5 | 123.0 | 111.0 |
| 11.6 to 12.6 | 2.9 | 19.2 | 47.2 | 88.4 | 133.8 | 111.6 |
| 12.6 to 13.5 | 2.7 | 19.1 | 50.4 | 91.7 | 138.2 | 111.4 |
| 13.5 to 14.5 | 2.4 | 17.2 | 47.7 | 83.3 | 130.5 | 103.3 |
| 14.5 to 15.5 | 2.0 | 17.6 | 44.8 | 87.7 | 129.7 | 100.6 |
| 15.5 to 16.5 | 1.8 | 16.8 | 44.5 | 84.8 | 130.2 | 95.2 |
| 16.5 to 17.4 | 1.4 | 14.3 | 36.9 | 69.0 | 104.4 | 76.3 |
| 17.4 to 18.4 | 1.4 | 13.4 | 35.8 | 64.0 | 99.6 | 70.3 |
| 18.4 to 19.4 | 1.5 | 13.0 | 33.7 | 67.6 | 95.9 | 68.2 |
| 19.4 to 20.3 | 1.6 | 12.4 | 34.8 | 62.2 | 93.5 | 64.0 |
| 20.3 to 21.3 | 1.6 | 12.8 | 34.0 | 64.6 | 93.8 | 61.5 |
| 21.3 to 22.3 | 1.3 | 9.8 | 26.7 | 47.4 | 73.5 | 46.2 |
| 22.3 to 23.2 | 0.9 | 7.9 | 22.1 | 39.4 | 60.0 | 37.5 |
| 23.2 to 24.2 | 0.8 | 7.7 | 22.0 | 37.8 | 56.6 | 35.3 |
| 24.2 to 25.2 | 1.0 | 8.0 | 21.8 | 37.3 | 58.5 | 35.1 |
| 25.2 to 26.1 | 0.9 | 7.2 | 18.2 | 31.9 | 50.1 | 29.7 |
| 26.1 to 27.1 | 0.8 | 5.6 | 13.9 | 27.2 | 40.5 | 24.1 |
| 27.1 to 28.1 | 0.9 | 5.4 | 14.4 | 26.6 | 40.1 | 23.6 |
| 28.1 to 29.0 | 1.1 | 6.4 | 16.1 | 31.0 | 45.2 | 26.5 |
| 29.0 to 30.0 | 1.3 | 7.5 | 18.8 | 36.8 | 58.4 | 31.7 |
| 30.0 to 31.0 | 1.7 | 9.4 | 24.2 | 43.2 | 65.7 | 36.5 |
| 31.0 to 31.9 | 1.0 | 4.3 | 11.1 | 20.2 | 31.3 | 17.4 |
| 31.9 to 32.9 | 1.0 | 4.2 | 10.3 | 20.6 | 31.2 | 16.9 |
| 32.9 to 33.9 | 0.8 | 3.4 | 8.9 | 16.5 | 24.2 | 13.2 |
| 33.9 to 34.8 | 0.6 | 2.1 | 4.9 | 9.9 | 15.3 | 7.9 |
| 34.8 to 35.8 | 0.4 | 1.5 | 2.8 | 6.0 | 11.0 | 5.3 |
| 35.8 to 36.8 | 0.4 | 1.4 | 3.4 | 6.2 | 9.1 | 5.1 |
| 36.8 to 37.7 | 0.1 | 0.4 | 0.9 | 1.5 | 2.4 | 1.4 |

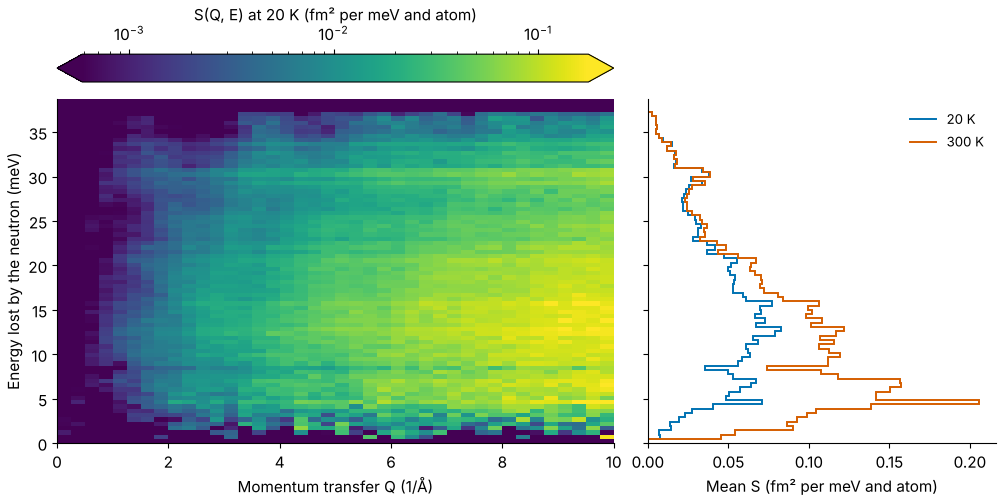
The coherent one-phonon scattering by a powder of S688 at 20 K (left, on a logarithmic scale), and its mean over Q from 2 to 10 1/Å at two temperatures (right). The speckle comes from sampling 100 vectors in each shell of Q.

These are the peaks of the mean spectrum at 20 K. A peak is a bin, 0.48 meV wide, that stands over three combined standard errors above the dip between it and any higher one. The search starts after the first bin that lies wholly above 0.1 THz, and at most the ten highest are listed.

| Energy (meV) | THz | S (fm² per meV and atom) | Standard error of S over ten batches of directions |
| --- | --- | --- | --- |
| 4.6 | 1.11 | 0.0711 | ±0.0027 |
| 7.0 | 1.70 | 0.0669 | ±0.0019 |
| 12.8 | 3.10 | 0.0827 | ±0.0008 |
| 15.7 | 3.80 | 0.0772 | ±0.0010 |
| 20.6 | 4.97 | 0.0556 | ±0.0014 |
| 22.0 | 5.32 | 0.0419 | ±0.0009 |
| 24.4 | 5.91 | 0.0329 | ±0.0008 |
| 29.3 | 7.08 | 0.0338 | ±0.0006 |
| 30.2 | 7.31 | 0.0377 | ±0.0010 |
| 33.6 | 8.13 | 0.0148 | ±0.0004 |

### Limits

The bars cover the sampling alone. Incoherent scattering, absorption, scattering by several phonons and the modes' widths are left out, as is which Q and E an instrument can reach.

## Powder patterns and thermal motion of polymorph S688

DFT here is VASP in r²SCAN+rVV10.

The phonons here are calculated in the learned interatomic potential that was used for the structure search.

A powder pattern is how a laboratory would recognise the phase. The lines' places follow from the cell by Bragg's law, λ = 2d sin θ, and their strengths from the structure factor F = Σ f·exp(−2π² g·U·g)·exp(2πi g·r), summed over the atoms. Here g is the reciprocal vector of length 1/d, r an atom's place, U its tensor of mean square displacements, and f its scattering strength. For X-rays f starts at the atomic number and falls with sin θ/λ, and for neutrons it's a fixed length, which doesn't grow with the atomic number. Both come from standard tables for neutral, natural atoms. The wavelength is set to λ = 1.5406 Å (copper Kα₁) throughout.

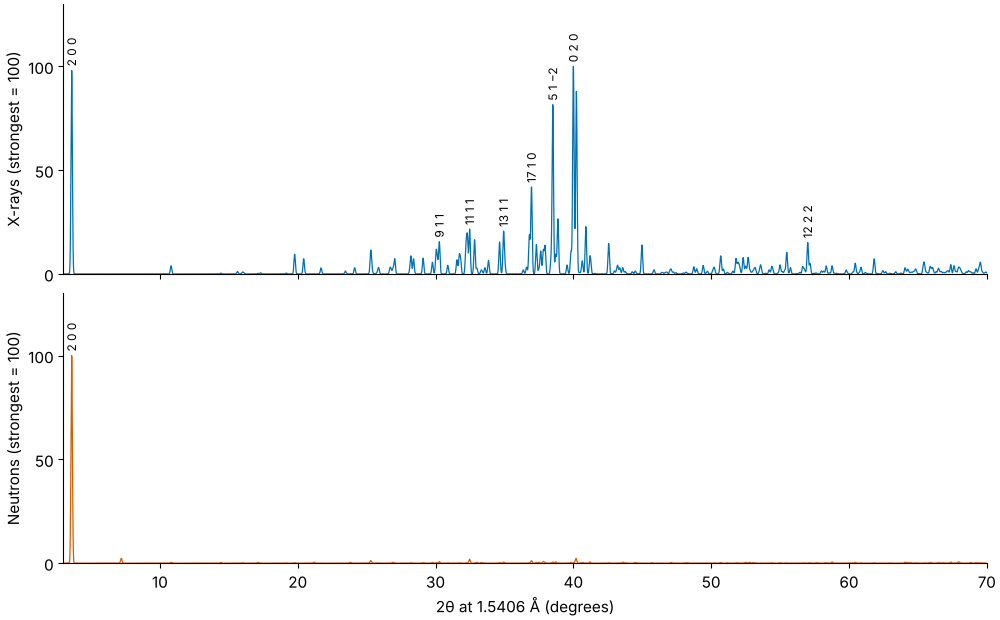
The calculated powder pattern of S688, for X-rays (top) and neutrons (bottom). Lines are given a full width of 0.12°, and some strong peaks are labelled, in the conventional cell of S688, by the reflection that adds the most at their top.

### Polymorph S688

DFT's static cell, in Cm, has a = 48.741, b = 4.489 and c = 5.669 Å, with α = 90.0°, β = 90.1° and γ = 90.0°. The thermal strain comes from the learned potential's phonons in twelve strained cells. To first order it is the elastic compliance times Σ E·γ/V, where E is a mode's energy with its zero-point part, γ its Grüneisen tensor and V the volume. At 300 K that gives 0.67%, 0.35% and −0.02% along a, b and c. The cell then has a = 49.067, b = 4.504 and c = 5.667 Å, with α = 90.0°, β = 90.8° and γ = 90.0°, which is 1.0% larger in volume. The fractional coordinates are left as DFT's.

#### Thermal motion

An atom of mass m has U = Σ E·e·e*/(m·ω²), averaged over the mesh's wave vectors and summed over the branches, where E is a mode's energy with its zero-point part and e the atom's part of its eigenvector. These come from the learned potential's harmonic phonons, on a mesh of 14×12×2. A finite mesh misses a little of the longest waves' motion. At 300 K the distinct sites have the following, in Å², with B = 8π²U for the mean.

| Element and Wyckoff letter | x | y | z | Least U | Middle | Greatest | Mean U | B |
| --- | --- | --- | --- | --- | --- | --- | --- | --- |
| Ti a | 0.1879 | 0.0000 | 0.1897 | 0.0063 | 0.0066 | 0.0071 | 0.0067 | 0.53 |
| Ti a | 0.3200 | 0.5000 | 0.1922 | 0.0057 | 0.0078 | 0.0100 | 0.0078 | 0.62 |
| Ti a | 0.4280 | 0.5000 | 0.3967 | 0.0079 | 0.0083 | 0.0095 | 0.0086 | 0.68 |
| Ti a | 0.2948 | 0.0000 | 0.9360 | 0.0062 | 0.0068 | 0.0078 | 0.0069 | 0.55 |
| Ti a | 0.2133 | 0.5000 | 0.4390 | 0.0054 | 0.0078 | 0.0078 | 0.0070 | 0.55 |
| Ti a | 0.2687 | 0.5000 | 0.4450 | 0.0058 | 0.0067 | 0.0074 | 0.0066 | 0.52 |
| Ti a | 0.2421 | 0.0000 | 0.1908 | 0.0054 | 0.0075 | 0.0088 | 0.0072 | 0.57 |
| Ti a | 0.1536 | 0.5000 | 0.6895 | 0.0066 | 0.0067 | 0.0151 | 0.0095 | 0.75 |
| Ti a | 0.3800 | 0.5000 | 0.7245 | 0.0068 | 0.0093 | 0.0099 | 0.0087 | 0.68 |
| Ti a | 0.1862 | 0.0000 | 0.6826 | 0.0059 | 0.0069 | 0.0083 | 0.0071 | 0.56 |
| Ti a | 0.3546 | 0.0000 | 0.4554 | 0.0062 | 0.0096 | 0.0110 | 0.0089 | 0.70 |
| Ti a | 0.4031 | 0.0000 | 0.1200 | 0.0078 | 0.0078 | 0.0180 | 0.0112 | 0.88 |
| Ti a | 0.1322 | 0.0000 | 0.4204 | 0.0070 | 0.0081 | 0.0087 | 0.0079 | 0.62 |
| Ti a | 0.3239 | 0.5000 | 0.6922 | 0.0055 | 0.0075 | 0.0080 | 0.0070 | 0.55 |
| Ti a | 0.0832 | 0.0000 | 0.7487 | 0.0078 | 0.0082 | 0.0095 | 0.0085 | 0.67 |
| Ti a | 0.2973 | 0.0000 | 0.4435 | 0.0060 | 0.0064 | 0.0086 | 0.0070 | 0.55 |
| Ti a | 0.2120 | 0.5000 | 0.9364 | 0.0056 | 0.0087 | 0.0087 | 0.0076 | 0.60 |
| Ti a | 0.2678 | 0.5000 | 0.9385 | 0.0059 | 0.0064 | 0.0081 | 0.0068 | 0.54 |
| Ti a | 0.2415 | 0.0000 | 0.6888 | 0.0053 | 0.0070 | 0.0080 | 0.0068 | 0.53 |
| Ti a | 0.1577 | 0.5000 | 0.1905 | 0.0064 | 0.0068 | 0.0091 | 0.0074 | 0.59 |
| Ti a | 0.3749 | 0.5000 | 0.2072 | 0.0070 | 0.0078 | 0.0081 | 0.0076 | 0.60 |
| Ti a | 0.1366 | 0.0000 | 0.9397 | 0.0060 | 0.0068 | 0.0083 | 0.0071 | 0.56 |
| Ti a | 0.1063 | 0.5000 | 0.0367 | 0.0078 | 0.0079 | 0.0170 | 0.0109 | 0.86 |
| Ti a | 0.3505 | 0.0000 | 0.9538 | 0.0059 | 0.0084 | 0.0097 | 0.0080 | 0.63 |
| Zn a | 0.0825 | 0.0000 | 0.2270 | 0.0106 | 0.0117 | 0.0132 | 0.0118 | 0.93 |
| Zn a | 0.4793 | 0.5000 | 0.2225 | 0.0097 | 0.0114 | 0.0245 | 0.0152 | 1.20 |
| Zn a | 0.0314 | 0.0000 | 0.9168 | 0.0097 | 0.0115 | 0.0253 | 0.0155 | 1.22 |
| Zn a | 0.0996 | 0.5000 | 0.5219 | 0.0092 | 0.0128 | 0.0193 | 0.0138 | 1.09 |
| Zn a | 0.4285 | 0.5000 | 0.9242 | 0.0103 | 0.0113 | 0.0157 | 0.0124 | 0.98 |
| Zn a | 0.0560 | 0.5000 | 0.8452 | 0.0091 | 0.0099 | 0.0142 | 0.0110 | 0.87 |
| Zn a | 0.4544 | 0.0000 | 0.2915 | 0.0091 | 0.0098 | 0.0139 | 0.0109 | 0.86 |
| Zn a | 0.4104 | 0.0000 | 0.6245 | 0.0091 | 0.0128 | 0.0235 | 0.0152 | 1.20 |
| Ba a | 0.4801 | 0.0000 | 0.7919 | 0.0111 | 0.0117 | 0.0183 | 0.0137 | 1.08 |
| Ba a | 0.0304 | 0.5000 | 0.3461 | 0.0110 | 0.0117 | 0.0185 | 0.0137 | 1.08 |

| T (K) | Mean U of Ti | Mean U of Zn | Mean U of Ba |
| --- | --- | --- | --- |
| 0 | 0.0022 | 0.0024 | 0.0018 |
| 100 | 0.0033 | 0.0049 | 0.0048 |
| 200 | 0.0055 | 0.0090 | 0.0092 |
| 300 | 0.0079 | 0.0132 | 0.0137 |
| 400 | 0.0103 | 0.0175 | 0.0182 |
| 600 | 0.0153 | 0.0262 | 0.0273 |
| 900 | 0.0229 | 0.0392 | 0.0409 |

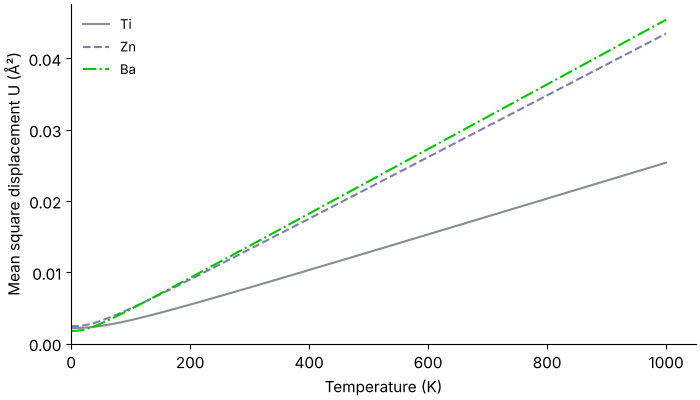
The harmonic mean square displacement along one direction in S688, averaged over directions and over each element's atoms. What remains at 0 K is zero-point motion.

#### The strongest X-ray line, worked through

For 0 2 0, d = 2.2521 Å, so 2θ = 40.00° and sin θ/λ = 0.2220 per Å. Each element's sum is over its atoms in the calculated cell of 34, and holds their phases and thermal factors.

| Element | f (electrons) | Sum, real part | Imaginary part |
| --- | --- | --- | --- |
| Ti | 15.38 | 23.276 | 0.000 |
| Zn | 23.48 | 7.677 | 0.000 |
| Ba | 43.19 | 1.862 | 0.000 |

Adding f times each sum gives |F| = 618.7 electrons. The line's strength is |F|² times the number of equivalent reflections, 2, times the Lorentz and polarisation factor (1 + cos²2θ)/(sin²θ·cos θ) = 14.4. Neutrons have the same form without the factor 1 + cos²2θ.

#### Lines

From 2θ = 3.1° to 70°, 150 distinct reflections reach 1% of the strongest for X-rays or for neutrons. Reflections that overlap are listed apart.

| h k l | d (Å) | 2θ (°) | Equivalents | X-ray F (electrons) | X-ray strength (strongest = 100) | Neutron F (fm) | Neutron strength (strongest = 100) |
| --- | --- | --- | --- | --- | --- | --- | --- |
| 2 0 0 | 24.5314 | 3.60 | 2 | 51.7 | 98.1 | 74.0 | 100.0 |
| 4 0 0 | 12.2657 | 7.20 | 2 | 2.0 | 0.0 | 22.8 | 2.4 |
| 6 0 0 | 8.1771 | 10.81 | 2 | 31.2 | 3.9 | 13.5 | 0.4 |
| 0 0 1 | 5.6670 | 15.62 | 2 | 24.8 | 1.2 | 1.2 | 0.0 |
| 1 1 0 | 4.4854 | 19.78 | 4 | 63.7 | 9.5 | 14.1 | 0.2 |
| 3 1 0 | 4.3426 | 20.43 | 4 | 57.9 | 7.4 | 0.9 | 0.0 |
| 5 1 0 | 4.0936 | 21.69 | 4 | 36.9 | 2.6 | 7.2 | 0.1 |
| 7 1 0 | 3.7893 | 23.46 | 4 | 29.2 | 1.4 | 5.4 | 0.0 |
| 10 0 1 | 3.6852 | 24.13 | 2 | 62.4 | 3.0 | 2.2 | 0.0 |
| 1 1 −1 | 3.5191 | 25.29 | 4 | 61.6 | 5.3 | 32.4 | 0.8 |
| 1 1 1 | 3.5150 | 25.32 | 4 | 67.6 | 6.4 | 24.0 | 0.4 |
| 14 0 0 | 3.5045 | 25.40 | 2 | 44.4 | 1.4 | 18.2 | 0.1 |
| 3 1 1 | 3.4411 | 25.87 | 4 | 47.1 | 3.0 | 5.9 | 0.0 |
| 12 0 −1 | 3.3367 | 26.69 | 2 | 63.3 | 2.5 | 1.2 | 0.0 |
| 5 1 −1 | 3.3271 | 26.77 | 4 | 37.7 | 1.8 | 11.1 | 0.1 |
| 5 1 1 | 3.3097 | 26.92 | 4 | 46.8 | 2.7 | 25.2 | 0.4 |
| 12 0 1 | 3.2951 | 27.04 | 2 | 108.5 | 7.2 | 7.6 | 0.0 |
| 11 1 0 | 3.1693 | 28.13 | 4 | 34.4 | 1.3 | 4.9 | 0.0 |
| 7 1 −1 | 3.1604 | 28.21 | 4 | 86.2 | 8.3 | 18.4 | 0.2 |
| 7 1 1 | 3.1396 | 28.40 | 4 | 81.6 | 7.3 | 6.8 | 0.0 |
| 16 0 0 | 3.0664 | 29.10 | 2 | 120.7 | 7.6 | 27.6 | 0.2 |
| 14 0 −1 | 2.9984 | 29.77 | 2 | 106.7 | 5.7 | 35.9 | 0.4 |
| 9 1 −1 | 2.9719 | 30.04 | 4 | 103.5 | 10.5 | 15.9 | 0.1 |
| 14 0 1 | 2.9631 | 30.14 | 2 | 110.1 | 5.9 | 7.4 | 0.0 |
| 9 1 1 | 2.9497 | 30.28 | 4 | 126.6 | 15.4 | 36.7 | 0.7 |
| 13 1 0 | 2.8928 | 30.89 | 4 | 67.4 | 4.2 | 17.9 | 0.2 |
| 0 0 2 | 2.8335 | 31.55 | 2 | 124.2 | 6.8 | 18.2 | 0.1 |
| 2 0 −2 | 2.8190 | 31.72 | 2 | 138.6 | 8.3 | 25.7 | 0.2 |
| 2 0 2 | 2.8105 | 31.81 | 2 | 125.7 | 6.8 | 12.2 | 0.0 |
| 11 1 −1 | 2.7773 | 32.21 | 4 | 123.9 | 12.9 | 15.7 | 0.1 |
| 4 0 −2 | 2.7688 | 32.31 | 2 | 204.4 | 17.4 | 17.6 | 0.1 |
| 11 1 1 | 2.7551 | 32.47 | 4 | 155.3 | 19.9 | 60.7 | 1.8 |
| 4 0 2 | 2.7528 | 32.50 | 2 | 67.1 | 1.9 | 20.4 | 0.1 |
| 18 0 0 | 2.7257 | 32.83 | 2 | 202.5 | 16.5 | 9.3 | 0.0 |
| 16 0 −1 | 2.7120 | 33.00 | 2 | 82.0 | 2.7 | 42.1 | 0.4 |
| 6 0 −2 | 2.6883 | 33.30 | 2 | 63.1 | 1.6 | 35.2 | 0.3 |
| 6 0 2 | 2.6664 | 33.58 | 2 | 88.9 | 3.0 | 18.3 | 0.1 |
| 15 1 0 | 2.6467 | 33.84 | 4 | 93.2 | 6.6 | 13.0 | 0.1 |
| 13 1 −1 | 2.5872 | 34.64 | 4 | 143.5 | 14.8 | 24.8 | 0.3 |
| 13 1 1 | 2.5660 | 34.94 | 4 | 168.1 | 19.9 | 35.2 | 0.5 |
| 8 0 2 | 2.5594 | 35.03 | 2 | 105.6 | 3.9 | 23.7 | 0.1 |
| 10 0 −2 | 2.4679 | 36.38 | 2 | 56.9 | 1.0 | 5.6 | 0.0 |
| 20 0 0 | 2.4531 | 36.60 | 2 | 101.8 | 3.3 | 11.0 | 0.0 |
| 10 0 2 | 2.4398 | 36.81 | 2 | 240.1 | 18.1 | 26.9 | 0.1 |
| 17 1 0 | 2.4300 | 36.96 | 4 | 259.0 | 41.7 | 55.6 | 1.2 |
| 15 1 −1 | 2.4079 | 37.31 | 4 | 152.5 | 14.2 | 30.4 | 0.3 |
| 1 1 −2 | 2.3969 | 37.49 | 4 | 49.6 | 1.5 | 26.9 | 0.3 |
| 1 1 2 | 2.3942 | 37.54 | 4 | 41.6 | 1.0 | 11.9 | 0.1 |
| 15 1 1 | 2.3882 | 37.63 | 4 | 134.9 | 10.9 | 12.9 | 0.1 |
| 3 1 −2 | 2.3769 | 37.82 | 4 | 137.1 | 11.1 | 47.2 | 0.8 |
| 3 1 2 | 2.3692 | 37.95 | 4 | 150.4 | 13.3 | 32.2 | 0.4 |
| 12 0 −2 | 2.3435 | 38.38 | 2 | 149.1 | 6.4 | 25.5 | 0.1 |
| 5 1 −2 | 2.3359 | 38.51 | 4 | 378.3 | 81.3 | 38.6 | 0.5 |
| 5 1 2 | 2.3238 | 38.72 | 4 | 129.6 | 9.4 | 42.2 | 0.6 |
| 12 0 2 | 2.3146 | 38.88 | 2 | 308.7 | 26.5 | 17.7 | 0.1 |
| 7 1 −2 | 2.2771 | 39.55 | 4 | 89.5 | 4.3 | 16.8 | 0.1 |
| 7 1 2 | 2.2615 | 39.83 | 4 | 143.1 | 10.8 | 16.6 | 0.1 |
| 0 2 0 | 2.2521 | 40.00 | 2 | 618.7 | 100.0 | 27.0 | 0.1 |
| 2 2 0 | 2.2427 | 40.18 | 4 | 50.9 | 1.3 | 71.1 | 1.6 |
| 17 1 −1 | 2.2424 | 40.18 | 4 | 153.6 | 12.2 | 16.8 | 0.1 |
| 19 1 0 | 2.2402 | 40.22 | 4 | 388.2 | 77.8 | 47.0 | 0.7 |
| 14 0 −2 | 2.2178 | 40.65 | 2 | 158.1 | 6.3 | 38.8 | 0.2 |
| 9 1 −2 | 2.2045 | 40.90 | 4 | 214.2 | 22.8 | 11.4 | 0.0 |
| 14 0 2 | 2.1893 | 41.20 | 2 | 166.4 | 6.8 | 61.4 | 0.6 |
| 9 1 2 | 2.1863 | 41.26 | 4 | 83.0 | 3.4 | 5.6 | 0.0 |
| 11 1 −2 | 2.1223 | 42.56 | 4 | 179.5 | 14.6 | 28.6 | 0.2 |
| 11 1 2 | 2.1026 | 42.98 | 4 | 57.5 | 1.5 | 12.9 | 0.0 |
| 16 0 −2 | 2.0949 | 43.15 | 2 | 85.1 | 1.6 | 26.1 | 0.1 |
| 19 1 −1 | 2.0916 | 43.22 | 4 | 87.7 | 3.4 | 6.0 | 0.0 |
| 22 0 −1 | 2.0846 | 43.37 | 2 | 112.0 | 2.7 | 27.3 | 0.1 |
| 19 1 1 | 2.0752 | 43.58 | 4 | 77.8 | 2.6 | 9.5 | 0.0 |
| 24 0 0 | 2.0443 | 44.27 | 2 | 71.3 | 1.1 | 7.7 | 0.0 |
| 13 1 −2 | 2.0346 | 44.49 | 4 | 59.1 | 1.4 | 38.6 | 0.4 |
| 13 1 2 | 2.0141 | 44.97 | 4 | 186.3 | 13.9 | 19.8 | 0.1 |
| 18 0 −2 | 1.9775 | 45.85 | 2 | 102.5 | 2.0 | 14.5 | 0.0 |
| 24 0 −1 | 1.9312 | 47.02 | 2 | 91.4 | 1.5 | 5.3 | 0.0 |
| 23 1 0 | 1.9279 | 47.10 | 4 | 71.4 | 1.8 | 26.2 | 0.2 |
| 20 0 −2 | 1.8669 | 48.74 | 2 | 125.7 | 2.6 | 16.3 | 0.0 |
| 12 2 1 | 1.8593 | 48.95 | 4 | 86.4 | 2.5 | 7.2 | 0.0 |
| 20 0 2 | 1.8426 | 49.42 | 2 | 159.1 | 4.1 | 17.8 | 0.0 |
| 23 1 −1 | 1.8319 | 49.73 | 4 | 62.4 | 1.2 | 2.2 | 0.0 |
| 23 1 1 | 1.8185 | 50.12 | 4 | 72.4 | 1.6 | 5.7 | 0.0 |
| 16 2 0 | 1.8152 | 50.22 | 4 | 97.4 | 3.0 | 26.4 | 0.2 |
| 14 2 −1 | 1.8008 | 50.65 | 4 | 86.2 | 2.3 | 34.2 | 0.3 |
| 25 1 0 | 1.7992 | 50.70 | 4 | 129.2 | 5.1 | 9.4 | 0.0 |
| 8 0 3 | 1.7986 | 50.72 | 2 | 119.9 | 2.2 | 30.1 | 0.1 |
| 14 2 1 | 1.7930 | 50.89 | 4 | 87.9 | 2.3 | 6.9 | 0.0 |
| 10 0 −3 | 1.7707 | 51.57 | 2 | 96.0 | 1.4 | 19.6 | 0.0 |
| 22 0 −2 | 1.7638 | 51.79 | 2 | 178.1 | 4.6 | 32.9 | 0.1 |
| 0 2 2 | 1.7631 | 51.81 | 4 | 99.6 | 2.9 | 17.2 | 0.1 |
| 2 2 −2 | 1.7596 | 51.92 | 4 | 112.2 | 3.6 | 24.7 | 0.1 |
| 2 2 2 | 1.7575 | 51.99 | 4 | 100.3 | 2.9 | 11.3 | 0.0 |
| 10 0 3 | 1.7551 | 52.07 | 2 | 137.0 | 2.7 | 5.9 | 0.0 |
| 4 2 −2 | 1.7472 | 52.32 | 4 | 165.2 | 7.8 | 16.8 | 0.1 |
| 1 1 −3 | 1.7417 | 52.50 | 4 | 66.1 | 1.2 | 22.6 | 0.1 |
| 22 0 2 | 1.7413 | 52.51 | 2 | 107.0 | 1.6 | 48.8 | 0.2 |
| 18 2 0 | 1.7362 | 52.68 | 4 | 161.9 | 7.4 | 8.4 | 0.0 |
| 16 2 −1 | 1.7326 | 52.79 | 4 | 67.5 | 1.3 | 40.3 | 0.3 |
| 12 0 −3 | 1.7235 | 53.09 | 2 | 95.3 | 1.3 | 19.5 | 0.0 |
| 25 1 −1 | 1.7208 | 53.18 | 4 | 70.4 | 1.4 | 11.6 | 0.0 |
| 6 2 2 | 1.7205 | 53.19 | 4 | 70.8 | 1.4 | 18.0 | 0.1 |
| 25 1 1 | 1.7088 | 53.59 | 4 | 122.9 | 4.1 | 20.8 | 0.1 |
| 8 2 2 | 1.6907 | 54.21 | 4 | 86.4 | 2.0 | 22.6 | 0.1 |
| 7 1 3 | 1.6858 | 54.38 | 4 | 63.0 | 1.0 | 5.7 | 0.0 |
| 27 1 0 | 1.6852 | 54.40 | 4 | 93.2 | 2.3 | 33.0 | 0.2 |
| 21 1 −2 | 1.6830 | 54.48 | 4 | 73.0 | 1.4 | 4.7 | 0.0 |
| 24 0 −2 | 1.6684 | 55.00 | 2 | 172.8 | 3.8 | 44.2 | 0.2 |
| 20 2 0 | 1.6590 | 55.33 | 4 | 81.6 | 1.7 | 10.1 | 0.0 |
| 10 2 2 | 1.6549 | 55.48 | 4 | 195.8 | 9.6 | 25.6 | 0.1 |
| 24 0 2 | 1.6475 | 55.75 | 2 | 157.5 | 3.1 | 24.0 | 0.1 |
| 12 2 −2 | 1.6238 | 56.64 | 4 | 120.1 | 3.4 | 24.9 | 0.1 |
| 27 1 −1 | 1.6207 | 56.76 | 4 | 96.5 | 2.2 | 29.4 | 0.2 |
| 12 2 2 | 1.6141 | 57.01 | 4 | 251.8 | 14.9 | 17.1 | 0.1 |
| 27 1 1 | 1.6099 | 57.17 | 4 | 146.7 | 5.0 | 35.5 | 0.2 |
| 13 1 −3 | 1.5891 | 57.99 | 4 | 77.7 | 1.4 | 12.3 | 0.0 |
| 14 2 −2 | 1.5802 | 58.35 | 4 | 127.4 | 3.6 | 37.6 | 0.2 |
| 14 2 2 | 1.5698 | 58.77 | 4 | 133.8 | 3.9 | 59.3 | 0.6 |
| 15 1 −3 | 1.5454 | 59.80 | 4 | 93.1 | 1.8 | 7.4 | 0.0 |
| 29 1 −1 | 1.5303 | 60.45 | 4 | 126.9 | 3.3 | 38.9 | 0.2 |
| 22 2 −1 | 1.5299 | 60.47 | 4 | 92.7 | 1.8 | 26.1 | 0.1 |
| 29 1 1 | 1.5205 | 60.88 | 4 | 124.6 | 3.1 | 30.6 | 0.2 |
| 17 1 −3 | 1.4995 | 61.82 | 4 | 135.9 | 3.6 | 34.0 | 0.2 |
| 28 0 −2 | 1.4992 | 61.84 | 2 | 190.5 | 3.5 | 10.9 | 0.0 |
| 18 2 −2 | 1.4860 | 62.45 | 4 | 84.7 | 1.4 | 13.5 | 0.0 |
| 28 0 2 | 1.4816 | 62.65 | 2 | 106.8 | 1.1 | 7.9 | 0.0 |
| 24 2 −1 | 1.4660 | 63.40 | 4 | 75.7 | 1.1 | 4.9 | 0.0 |
| 19 1 −3 | 1.4524 | 64.06 | 4 | 123.8 | 2.8 | 51.7 | 0.4 |
| 31 1 −1 | 1.4484 | 64.26 | 4 | 105.5 | 2.0 | 32.7 | 0.2 |
| 20 2 −2 | 1.4373 | 64.82 | 4 | 104.4 | 1.9 | 15.4 | 0.0 |
| 20 2 2 | 1.4261 | 65.39 | 4 | 131.9 | 3.0 | 17.4 | 0.0 |
| 30 0 −2 | 1.4246 | 65.46 | 2 | 228.9 | 4.5 | 23.2 | 0.0 |
| 0 0 4 | 1.4167 | 65.87 | 2 | 177.0 | 2.7 | 64.1 | 0.3 |
| 2 0 −4 | 1.4155 | 65.94 | 2 | 145.7 | 1.8 | 39.1 | 0.1 |
| 2 0 4 | 1.4133 | 66.05 | 2 | 179.6 | 2.7 | 29.1 | 0.1 |
| 30 0 2 | 1.4084 | 66.31 | 2 | 112.9 | 1.1 | 12.0 | 0.0 |
| 8 2 3 | 1.4054 | 66.47 | 4 | 100.2 | 1.7 | 28.6 | 0.1 |
| 9 3 1 | 1.4013 | 66.69 | 4 | 86.3 | 1.2 | 33.2 | 0.2 |
| 10 2 −3 | 1.3920 | 67.20 | 4 | 80.7 | 1.1 | 18.5 | 0.0 |
| 22 2 −2 | 1.3886 | 67.38 | 4 | 148.7 | 3.6 | 32.0 | 0.1 |
| 8 0 −4 | 1.3844 | 67.62 | 2 | 147.8 | 1.8 | 19.3 | 0.0 |
| 10 2 3 | 1.3844 | 67.62 | 4 | 115.1 | 2.1 | 5.3 | 0.0 |
| 11 3 −1 | 1.3815 | 67.78 | 4 | 83.4 | 1.1 | 13.7 | 0.0 |
| 11 3 1 | 1.3788 | 67.93 | 4 | 107.3 | 1.8 | 55.7 | 0.4 |
| 22 2 2 | 1.3776 | 68.00 | 4 | 89.3 | 1.3 | 46.8 | 0.3 |
| 8 0 4 | 1.3764 | 68.06 | 2 | 150.3 | 1.8 | 13.6 | 0.0 |
| 10 0 −4 | 1.3660 | 68.66 | 2 | 133.6 | 1.4 | 5.2 | 0.0 |
| 13 3 −1 | 1.3562 | 69.22 | 4 | 99.1 | 1.5 | 22.8 | 0.1 |
| 13 3 1 | 1.3531 | 69.40 | 4 | 115.2 | 2.0 | 32.1 | 0.1 |
| 1 1 −4 | 1.3514 | 69.50 | 4 | 138.8 | 2.9 | 25.3 | 0.1 |
| 1 1 4 | 1.3505 | 69.55 | 4 | 153.4 | 3.6 | 20.1 | 0.1 |

### Limits

Texture, absorption, anomalous scattering and diffuse scattering are left out.

## Local structure and the atoms' vibrations of polymorph S688

The phonons here are calculated in the learned interatomic potential that was used for the structure search.

Total scattering and X-ray absorption fine structure see distances between atoms, blurred by vibration. Neighbours tend to move together, so the blur is less than their separate motions would give. For two atoms joined by the unit vector d, the mean square relative displacement is σ² = d·U₁·d + d·U₂·d − 2⟨(d·u₁)(d·u₂)⟩, where U is an atom's own mean square displacement and the last term is summed over all the phonons with their phases.

### Polymorph S688

The phonons are the learned potential's, from a supercell of 2312 atoms and a mesh of 14×12×2 wave vectors. Distances are those of its static structure, with no thermal expansion.

#### Near contacts

Each row is a set of contacts that symmetry makes equal, in the first shell of its two elements. Two elements are listed if their shortest distance is within 1.25 times the larger of their nearest-neighbour distances. A shell ends at the widest gap in their distances that begins within 1.35 times the shortest. σ² is in Å². The last column is the share of the two atoms' separate motion at 300 K that their moving together removes.

| Pair | Length (Å) | In the primitive cell | σ² at 20 K | σ² at 100 K | σ² at 200 K | σ² at 300 K | σ² at 450 K | σ² at 600 K | Correlation |
| --- | --- | --- | --- | --- | --- | --- | --- | --- | --- |
| Ti–Ti | 2.646 | 2 | 0.0031 | 0.0035 | 0.0049 | 0.0067 | 0.0096 | 0.0126 | 52% |
| Ti–Ti | 2.675 | 2 | 0.0032 | 0.0035 | 0.0050 | 0.0069 | 0.0098 | 0.0129 | 51% |
| Ti–Ti | 2.696 | 2 | 0.0032 | 0.0036 | 0.0051 | 0.0069 | 0.0099 | 0.0130 | 51% |
| Ti–Ti | 2.704 | 1 | 0.0031 | 0.0035 | 0.0050 | 0.0068 | 0.0097 | 0.0128 | 59% |
| Ti–Ti | 2.705 | 1 | 0.0032 | 0.0036 | 0.0050 | 0.0069 | 0.0099 | 0.0130 | 52% |
| Ti–Ti | 2.707 | 1 | 0.0032 | 0.0036 | 0.0052 | 0.0071 | 0.0102 | 0.0134 | 55% |
| Ti–Ti | 2.724 | 2 | 0.0032 | 0.0037 | 0.0053 | 0.0073 | 0.0104 | 0.0137 | 56% |
| Ti–Ti | 2.739 | 1 | 0.0033 | 0.0038 | 0.0055 | 0.0076 | 0.0110 | 0.0145 | 50% |
| Ti–Ti | 2.744 | 1 | 0.0030 | 0.0034 | 0.0047 | 0.0065 | 0.0093 | 0.0121 | 56% |
| Ti–Ti | 2.746 | 1 | 0.0034 | 0.0039 | 0.0057 | 0.0078 | 0.0113 | 0.0148 | 48% |
| Ti–Ti | 2.749 | 1 | 0.0032 | 0.0036 | 0.0052 | 0.0071 | 0.0102 | 0.0134 | 49% |
| Ti–Ti | 2.755 | 1 | 0.0036 | 0.0041 | 0.0061 | 0.0085 | 0.0123 | 0.0161 | 49% |
| Ti–Ti | 2.758 | 2 | 0.0033 | 0.0038 | 0.0055 | 0.0076 | 0.0110 | 0.0145 | 56% |
| Ti–Ti | 2.769 | 2 | 0.0032 | 0.0037 | 0.0054 | 0.0074 | 0.0107 | 0.0140 | 52% |
| Ti–Ti | 2.770 | 1 | 0.0032 | 0.0036 | 0.0052 | 0.0071 | 0.0103 | 0.0135 | 55% |
| Ti–Ti | 2.771 | 1 | 0.0032 | 0.0037 | 0.0053 | 0.0073 | 0.0106 | 0.0139 | 45% |
| Ti–Ti | 2.779 | 1 | 0.0031 | 0.0035 | 0.0050 | 0.0069 | 0.0098 | 0.0129 | 53% |
| Ti–Ti | 2.805 | 1 | 0.0038 | 0.0046 | 0.0071 | 0.0099 | 0.0144 | 0.0190 | 49% |
| Ti–Ti | 2.812 | 1 | 0.0034 | 0.0041 | 0.0060 | 0.0084 | 0.0121 | 0.0159 | 52% |
| Ti–Ti | 2.813 | 2 | 0.0032 | 0.0037 | 0.0053 | 0.0073 | 0.0105 | 0.0138 | 48% |
| Ti–Ti | 2.815 | 1 | 0.0030 | 0.0033 | 0.0046 | 0.0063 | 0.0089 | 0.0117 | 50% |
| Ti–Ti | 2.822 | 1 | 0.0030 | 0.0033 | 0.0047 | 0.0064 | 0.0091 | 0.0119 | 48% |
| Ti–Ti | 2.823 | 1 | 0.0030 | 0.0033 | 0.0045 | 0.0062 | 0.0088 | 0.0115 | 48% |
| Ti–Ti | 2.832 | 1 | 0.0032 | 0.0035 | 0.0050 | 0.0068 | 0.0098 | 0.0129 | 38% |
| Ti–Ti | 2.836 | 1 | 0.0033 | 0.0037 | 0.0053 | 0.0073 | 0.0106 | 0.0139 | 44% |
| Ti–Ti | 2.844 | 1 | 0.0031 | 0.0035 | 0.0049 | 0.0067 | 0.0096 | 0.0125 | 38% |
| Ti–Ti | 2.844 | 1 | 0.0036 | 0.0044 | 0.0066 | 0.0093 | 0.0135 | 0.0177 | 48% |
| Ti–Ti | 2.850 | 1 | 0.0032 | 0.0037 | 0.0053 | 0.0073 | 0.0105 | 0.0137 | 47% |
| Ti–Ti | 2.852 | 1 | 0.0032 | 0.0036 | 0.0052 | 0.0071 | 0.0101 | 0.0133 | 38% |
| Ti–Ti | 2.853 | 1 | 0.0034 | 0.0040 | 0.0060 | 0.0084 | 0.0121 | 0.0159 | 39% |
| Ti–Ti | 2.857 | 1 | 0.0032 | 0.0035 | 0.0050 | 0.0068 | 0.0097 | 0.0127 | 37% |
| Ti–Ti | 2.857 | 2 | 0.0037 | 0.0046 | 0.0070 | 0.0098 | 0.0143 | 0.0188 | 40% |
| Ti–Ti | 2.858 | 1 | 0.0033 | 0.0037 | 0.0053 | 0.0072 | 0.0104 | 0.0137 | 36% |
| Ti–Ti | 2.863 | 1 | 0.0033 | 0.0038 | 0.0056 | 0.0077 | 0.0111 | 0.0146 | 42% |
| Ti–Ti | 2.869 | 1 | 0.0032 | 0.0036 | 0.0051 | 0.0070 | 0.0101 | 0.0132 | 37% |
| Ti–Ti | 2.872 | 1 | 0.0034 | 0.0039 | 0.0056 | 0.0078 | 0.0112 | 0.0147 | 40% |
| Ti–Ti | 2.878 | 1 | 0.0031 | 0.0035 | 0.0050 | 0.0068 | 0.0098 | 0.0128 | 42% |
| Ti–Ti | 2.881 | 1 | 0.0031 | 0.0036 | 0.0052 | 0.0071 | 0.0102 | 0.0134 | 42% |
| Ti–Ti | 2.888 | 1 | 0.0031 | 0.0036 | 0.0053 | 0.0072 | 0.0104 | 0.0136 | 42% |
| Ti–Ti | 2.899 | 2 | 0.0034 | 0.0041 | 0.0060 | 0.0084 | 0.0121 | 0.0159 | 39% |
| Ti–Ti | 2.907 | 1 | 0.0035 | 0.0042 | 0.0062 | 0.0087 | 0.0126 | 0.0166 | 41% |
| Ti–Ti | 2.916 | 2 | 0.0037 | 0.0045 | 0.0068 | 0.0096 | 0.0139 | 0.0183 | 37% |
| Ti–Ti | 2.917 | 2 | 0.0036 | 0.0043 | 0.0065 | 0.0091 | 0.0132 | 0.0174 | 40% |
| Ti–Ti | 2.934 | 1 | 0.0035 | 0.0043 | 0.0064 | 0.0089 | 0.0130 | 0.0171 | 34% |
| Ti–Ti | 2.940 | 2 | 0.0037 | 0.0045 | 0.0068 | 0.0095 | 0.0138 | 0.0182 | 35% |
| Ti–Ti | 2.943 | 2 | 0.0037 | 0.0044 | 0.0066 | 0.0092 | 0.0133 | 0.0175 | 33% |
| Ti–Ti | 2.943 | 1 | 0.0036 | 0.0044 | 0.0066 | 0.0093 | 0.0135 | 0.0178 | 32% |
| Ti–Ti | 2.944 | 2 | 0.0036 | 0.0045 | 0.0068 | 0.0096 | 0.0139 | 0.0184 | 40% |
| Ti–Ti | 2.950 | 1 | 0.0036 | 0.0045 | 0.0070 | 0.0098 | 0.0143 | 0.0188 | 39% |
| Ti–Ti | 2.951 | 2 | 0.0039 | 0.0049 | 0.0076 | 0.0107 | 0.0156 | 0.0206 | 31% |
| Ti–Ti | 2.951 | 1 | 0.0036 | 0.0044 | 0.0066 | 0.0093 | 0.0135 | 0.0177 | 38% |
| Ti–Ti | 2.954 | 2 | 0.0041 | 0.0053 | 0.0083 | 0.0119 | 0.0173 | 0.0229 | 24% |
| Ti–Ti | 2.958 | 2 | 0.0038 | 0.0046 | 0.0070 | 0.0099 | 0.0143 | 0.0189 | 32% |
| Ti–Ti | 2.960 | 2 | 0.0038 | 0.0047 | 0.0072 | 0.0101 | 0.0148 | 0.0195 | 32% |
| Ti–Ti | 2.960 | 2 | 0.0037 | 0.0045 | 0.0068 | 0.0095 | 0.0137 | 0.0181 | 30% |
| Ti–Ti | 2.966 | 2 | 0.0038 | 0.0046 | 0.0070 | 0.0099 | 0.0143 | 0.0189 | 32% |
| Ti–Ti | 2.966 | 2 | 0.0037 | 0.0045 | 0.0068 | 0.0095 | 0.0138 | 0.0181 | 31% |
| Ti–Ti | 2.967 | 2 | 0.0040 | 0.0050 | 0.0077 | 0.0109 | 0.0159 | 0.0209 | 39% |
| Ti–Ti | 2.970 | 2 | 0.0039 | 0.0048 | 0.0075 | 0.0105 | 0.0153 | 0.0202 | 33% |
| Ti–Ti | 2.972 | 2 | 0.0038 | 0.0045 | 0.0069 | 0.0097 | 0.0141 | 0.0186 | 30% |
| Ti–Ti | 2.976 | 1 | 0.0036 | 0.0044 | 0.0067 | 0.0094 | 0.0137 | 0.0180 | 35% |
| Ti–Ti | 2.984 | 1 | 0.0037 | 0.0044 | 0.0067 | 0.0094 | 0.0136 | 0.0179 | 33% |
| Ti–Ti | 3.008 | 2 | 0.0039 | 0.0047 | 0.0073 | 0.0103 | 0.0150 | 0.0197 | 29% |
| Ti–Ti | 3.018 | 2 | 0.0041 | 0.0051 | 0.0080 | 0.0113 | 0.0164 | 0.0217 | 26% |
| Ti–Ti | 3.021 | 1 | 0.0039 | 0.0050 | 0.0079 | 0.0111 | 0.0162 | 0.0214 | 34% |
| Ti–Ti | 3.023 | 1 | 0.0038 | 0.0047 | 0.0073 | 0.0102 | 0.0149 | 0.0196 | 29% |
| Ti–Ti | 3.024 | 2 | 0.0041 | 0.0057 | 0.0093 | 0.0133 | 0.0195 | 0.0258 | 29% |
| Ti–Ti | 3.027 | 2 | 0.0043 | 0.0058 | 0.0093 | 0.0133 | 0.0195 | 0.0258 | 29% |
| Ti–Ti | 3.031 | 2 | 0.0040 | 0.0057 | 0.0092 | 0.0132 | 0.0193 | 0.0255 | 27% |
| Ti–Ti | 3.032 | 1 | 0.0037 | 0.0050 | 0.0079 | 0.0111 | 0.0162 | 0.0214 | 29% |
| Ti–Ti | 3.035 | 1 | 0.0039 | 0.0049 | 0.0076 | 0.0108 | 0.0157 | 0.0207 | 27% |
| Ti–Ti | 3.040 | 1 | 0.0039 | 0.0049 | 0.0077 | 0.0109 | 0.0159 | 0.0210 | 30% |
| Ti–Ti | 3.041 | 1 | 0.0038 | 0.0047 | 0.0073 | 0.0103 | 0.0150 | 0.0197 | 29% |
| Ti–Ti | 3.042 | 2 | 0.0039 | 0.0048 | 0.0074 | 0.0104 | 0.0152 | 0.0200 | 27% |
| Ti–Ti | 3.049 | 2 | 0.0042 | 0.0054 | 0.0085 | 0.0121 | 0.0177 | 0.0233 | 26% |
| Ti–Ti | 3.058 | 1 | 0.0040 | 0.0050 | 0.0078 | 0.0111 | 0.0162 | 0.0213 | 26% |
| Ti–Ti | 3.061 | 1 | 0.0038 | 0.0048 | 0.0074 | 0.0104 | 0.0151 | 0.0199 | 25% |
| Ti–Ti | 3.061 | 2 | 0.0041 | 0.0050 | 0.0079 | 0.0111 | 0.0163 | 0.0215 | 26% |
| Ti–Ti | 3.066 | 2 | 0.0041 | 0.0051 | 0.0079 | 0.0112 | 0.0163 | 0.0215 | 26% |
| Ti–Ti | 3.068 | 2 | 0.0043 | 0.0054 | 0.0086 | 0.0123 | 0.0180 | 0.0238 | 29% |
| Ti–Ti | 3.072 | 1 | 0.0038 | 0.0051 | 0.0081 | 0.0115 | 0.0168 | 0.0221 | 26% |
| Ti–Ti | 3.084 | 1 | 0.0047 | 0.0074 | 0.0127 | 0.0184 | 0.0271 | 0.0359 | 23% |
| Ti–Ti | 3.086 | 2 | 0.0043 | 0.0054 | 0.0085 | 0.0120 | 0.0176 | 0.0233 | 24% |
| Ti–Ti | 3.090 | 1 | 0.0040 | 0.0050 | 0.0079 | 0.0112 | 0.0163 | 0.0216 | 26% |
| Ti–Ti | 3.121 | 1 | 0.0046 | 0.0075 | 0.0129 | 0.0187 | 0.0276 | 0.0365 | 16% |
| Ti–Ti | 3.156 | 1 | 0.0049 | 0.0074 | 0.0125 | 0.0181 | 0.0267 | 0.0354 | 16% |
| Ti–Ti | 3.178 | 2 | 0.0048 | 0.0068 | 0.0113 | 0.0162 | 0.0239 | 0.0316 | 12% |
| Ti–Ti | 3.206 | 1 | 0.0049 | 0.0075 | 0.0128 | 0.0185 | 0.0272 | 0.0361 | 13% |
| Ti–Ti | 3.372 | 2 | 0.0049 | 0.0079 | 0.0137 | 0.0198 | 0.0293 | 0.0388 | 3% |
| Ti–Ti | 3.407 | 2 | 0.0048 | 0.0078 | 0.0134 | 0.0194 | 0.0286 | 0.0379 | 2% |
| Ti–Zn | 2.659 | 1 | 0.0029 | 0.0034 | 0.0049 | 0.0068 | 0.0098 | 0.0129 | 63% |
| Ti–Zn | 2.682 | 1 | 0.0030 | 0.0035 | 0.0052 | 0.0073 | 0.0105 | 0.0139 | 62% |
| Ti–Zn | 2.687 | 1 | 0.0030 | 0.0036 | 0.0054 | 0.0075 | 0.0108 | 0.0142 | 64% |
| Ti–Zn | 2.691 | 2 | 0.0031 | 0.0037 | 0.0056 | 0.0078 | 0.0113 | 0.0148 | 56% |
| Ti–Zn | 2.692 | 1 | 0.0031 | 0.0036 | 0.0054 | 0.0075 | 0.0108 | 0.0143 | 62% |
| Ti–Zn | 2.692 | 2 | 0.0031 | 0.0037 | 0.0056 | 0.0079 | 0.0114 | 0.0150 | 55% |
| Ti–Zn | 2.709 | 1 | 0.0032 | 0.0038 | 0.0057 | 0.0079 | 0.0115 | 0.0151 | 59% |
| Ti–Zn | 2.732 | 1 | 0.0033 | 0.0040 | 0.0060 | 0.0085 | 0.0123 | 0.0162 | 56% |
| Ti–Zn | 2.746 | 1 | 0.0034 | 0.0042 | 0.0065 | 0.0092 | 0.0134 | 0.0176 | 55% |
| Ti–Zn | 2.747 | 1 | 0.0034 | 0.0042 | 0.0065 | 0.0092 | 0.0134 | 0.0177 | 55% |
| Ti–Zn | 2.747 | 2 | 0.0032 | 0.0040 | 0.0061 | 0.0085 | 0.0124 | 0.0164 | 54% |
| Ti–Zn | 2.755 | 2 | 0.0032 | 0.0040 | 0.0062 | 0.0087 | 0.0127 | 0.0167 | 53% |
| Ti–Zn | 2.765 | 2 | 0.0033 | 0.0041 | 0.0063 | 0.0089 | 0.0129 | 0.0171 | 54% |
| Ti–Zn | 2.783 | 2 | 0.0034 | 0.0043 | 0.0066 | 0.0093 | 0.0136 | 0.0180 | 58% |
| Ti–Zn | 2.801 | 1 | 0.0037 | 0.0047 | 0.0076 | 0.0107 | 0.0157 | 0.0208 | 68% |
| Ti–Zn | 2.815 | 2 | 0.0036 | 0.0046 | 0.0073 | 0.0103 | 0.0151 | 0.0199 | 58% |
| Ti–Zn | 2.817 | 1 | 0.0040 | 0.0056 | 0.0092 | 0.0132 | 0.0194 | 0.0257 | 58% |
| Ti–Zn | 2.820 | 2 | 0.0035 | 0.0045 | 0.0071 | 0.0100 | 0.0146 | 0.0193 | 46% |
| Ti–Zn | 2.844 | 1 | 0.0038 | 0.0051 | 0.0083 | 0.0119 | 0.0174 | 0.0231 | 68% |
| Ti–Zn | 2.875 | 1 | 0.0044 | 0.0068 | 0.0117 | 0.0169 | 0.0250 | 0.0331 | 45% |
| Ti–Zn | 2.884 | 1 | 0.0041 | 0.0059 | 0.0099 | 0.0143 | 0.0210 | 0.0279 | 62% |
| Ti–Zn | 2.929 | 1 | 0.0043 | 0.0065 | 0.0111 | 0.0160 | 0.0237 | 0.0314 | 53% |
| Ti–Zn | 2.969 | 1 | 0.0040 | 0.0054 | 0.0089 | 0.0128 | 0.0188 | 0.0249 | 34% |
| Ti–Zn | 2.992 | 1 | 0.0040 | 0.0055 | 0.0092 | 0.0132 | 0.0193 | 0.0256 | 32% |
| Ti–Zn | 3.126 | 1 | 0.0045 | 0.0071 | 0.0122 | 0.0177 | 0.0262 | 0.0347 | 8% |
| Ti–Zn | 3.140 | 1 | 0.0044 | 0.0070 | 0.0120 | 0.0174 | 0.0257 | 0.0340 | 9% |
| Zn–Zn | 2.616 | 2 | 0.0033 | 0.0043 | 0.0069 | 0.0098 | 0.0144 | 0.0190 | 50% |
| Zn–Zn | 2.620 | 2 | 0.0033 | 0.0043 | 0.0069 | 0.0099 | 0.0145 | 0.0192 | 49% |
| Zn–Zn | 2.883 | 1 | 0.0044 | 0.0075 | 0.0133 | 0.0194 | 0.0287 | 0.0382 | 17% |
| Zn–Zn | 2.923 | 1 | 0.0046 | 0.0079 | 0.0141 | 0.0206 | 0.0306 | 0.0406 | 13% |
| Zn–Zn | 2.964 | 2 | 0.0050 | 0.0093 | 0.0169 | 0.0249 | 0.0370 | 0.0492 | 2% |
| Zn–Zn | 3.005 | 1 | 0.0051 | 0.0096 | 0.0175 | 0.0257 | 0.0383 | 0.0509 | 4% |
| Zn–Zn | 3.012 | 2 | 0.0055 | 0.0112 | 0.0207 | 0.0306 | 0.0455 | 0.0605 | −7% |
| Zn–Zn | 3.026 | 1 | 0.0052 | 0.0099 | 0.0180 | 0.0265 | 0.0394 | 0.0524 | 9% |
| Zn–Zn | 3.094 | 1 | 0.0054 | 0.0107 | 0.0196 | 0.0289 | 0.0430 | 0.0572 | 5% |
| Zn–Zn | 3.315 | 2 | 0.0049 | 0.0088 | 0.0159 | 0.0233 | 0.0346 | 0.0460 | 4% |
| Zn–Zn | 3.378 | 2 | 0.0048 | 0.0084 | 0.0151 | 0.0221 | 0.0328 | 0.0435 | 6% |
| Ba–Zn | 3.087 | 1 | 0.0027 | 0.0038 | 0.0063 | 0.0090 | 0.0133 | 0.0176 | 65% |
| Ba–Zn | 3.088 | 1 | 0.0027 | 0.0038 | 0.0063 | 0.0091 | 0.0134 | 0.0178 | 62% |
| Ba–Zn | 3.088 | 1 | 0.0027 | 0.0038 | 0.0063 | 0.0091 | 0.0134 | 0.0177 | 62% |
| Ba–Zn | 3.092 | 1 | 0.0027 | 0.0038 | 0.0064 | 0.0092 | 0.0135 | 0.0179 | 64% |
| Ba–Zn | 3.356 | 2 | 0.0035 | 0.0059 | 0.0104 | 0.0153 | 0.0226 | 0.0301 | 53% |
| Ba–Zn | 3.357 | 2 | 0.0035 | 0.0058 | 0.0104 | 0.0152 | 0.0226 | 0.0300 | 52% |
| Ba–Zn | 3.424 | 2 | 0.0035 | 0.0058 | 0.0102 | 0.0150 | 0.0222 | 0.0295 | 44% |
| Ba–Zn | 3.424 | 2 | 0.0035 | 0.0059 | 0.0105 | 0.0154 | 0.0229 | 0.0304 | 44% |
| Ba–Zn | 3.429 | 2 | 0.0035 | 0.0058 | 0.0103 | 0.0151 | 0.0225 | 0.0298 | 44% |
| Ba–Zn | 3.441 | 2 | 0.0035 | 0.0059 | 0.0105 | 0.0154 | 0.0228 | 0.0303 | 42% |
| Ba–Zn | 3.515 | 1 | 0.0038 | 0.0067 | 0.0121 | 0.0178 | 0.0264 | 0.0351 | 37% |
| Ba–Zn | 3.540 | 1 | 0.0041 | 0.0075 | 0.0136 | 0.0200 | 0.0298 | 0.0396 | 35% |
| Ba–Zn | 3.736 | 1 | 0.0038 | 0.0071 | 0.0130 | 0.0191 | 0.0284 | 0.0378 | 13% |
| Ba–Zn | 3.742 | 1 | 0.0037 | 0.0070 | 0.0127 | 0.0187 | 0.0278 | 0.0369 | 13% |
| Ba–Zn | 3.945 | 2 | 0.0048 | 0.0107 | 0.0201 | 0.0297 | 0.0443 | 0.0590 | 9% |
| Ba–Zn | 3.947 | 2 | 0.0048 | 0.0108 | 0.0204 | 0.0302 | 0.0450 | 0.0599 | 9% |
| Ba–Ba | 3.593 | 1 | 0.0025 | 0.0046 | 0.0084 | 0.0123 | 0.0183 | 0.0244 | 44% |
| Ba–Ba | 4.049 | 1 | 0.0029 | 0.0060 | 0.0112 | 0.0166 | 0.0247 | 0.0329 | 29% |
| Ba–Ba | 4.538 | 1 | 0.0043 | 0.0113 | 0.0218 | 0.0324 | 0.0484 | 0.0645 | 11% |
| Ba–Ba | 4.538 | 1 | 0.0043 | 0.0115 | 0.0221 | 0.0328 | 0.0491 | 0.0654 | 11% |

Where a shell is narrow, a measurement sees its thermal σ² and the static variance of its lengths added together. By kind, and split at any gap of over 0.2 Å, these are:

| Pair | Contacts in the primitive cell | Mean length (Å) | Static variance (Å²) | Thermal σ² at 20 K (Å²) | At 300 K | Range of lengths (Å) | Range of σ² at 300 K |
| --- | --- | --- | --- | --- | --- | --- | --- |
| Ti–Ti | 128 | 2.937 | 0.0218 | 0.0037 | 0.0100 | 2.646 to 3.407 | 0.0062 to 0.0198 |
| Ti–Zn | 34 | 2.799 | 0.0134 | 0.0035 | 0.0103 | 2.659 to 3.140 | 0.0068 to 0.0177 |
| Zn–Zn from 2.62 Å | 4 | 2.618 | 0.0000 | 0.0033 | 0.0098 | 2.616 to 2.620 | 0.0098 to 0.0099 |
| Zn–Zn from 2.88 Å | 9 | 2.987 | 0.0034 | 0.0051 | 0.0258 | 2.883 to 3.094 | 0.0194 to 0.0306 |
| Zn–Zn from 3.31 Å | 4 | 3.346 | 0.0010 | 0.0048 | 0.0227 | 3.315 to 3.378 | 0.0221 to 0.0233 |
| Ba–Zn from 3.09 Å | 4 | 3.089 | 0.0000 | 0.0027 | 0.0091 | 3.087 to 3.092 | 0.0090 to 0.0092 |
| Ba–Zn from 3.36 Å | 16 | 3.462 | 0.0135 | 0.0036 | 0.0162 | 3.356 to 3.742 | 0.0150 to 0.0200 |
| Ba–Zn from 3.94 Å | 4 | 3.946 | 0.0000 | 0.0048 | 0.0299 | 3.945 to 3.947 | 0.0297 to 0.0302 |
| Ba–Ba from 3.59 Å | 1 | 3.593 | 0.0000 | 0.0025 | 0.0123 | 3.593 to 3.593 | 0.0123 to 0.0123 |
| Ba–Ba from 4.05 Å | 1 | 4.049 | 0.0000 | 0.0029 | 0.0166 | 4.049 to 4.049 | 0.0166 to 0.0166 |
| Ba–Ba from 4.54 Å | 2 | 4.538 | 0.0000 | 0.0043 | 0.0326 | 4.538 to 4.538 | 0.0324 to 0.0328 |

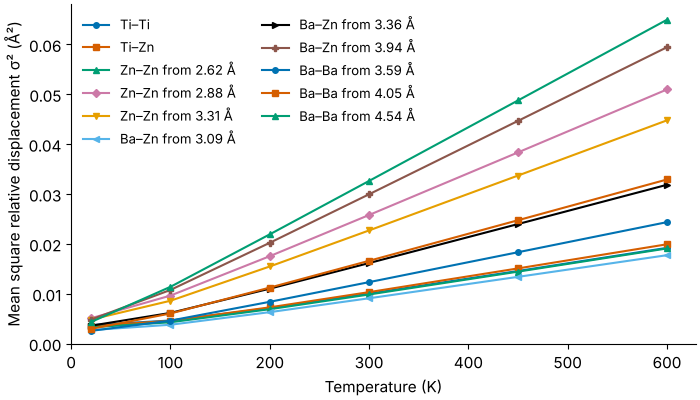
The mean σ² of each kind of near contact in S688. A stiff bond has a small value that rises slowly.

#### Pair distribution

Every pair within 13.5 Å adds a Gaussian of variance σ² at its distance. With ρᵢⱼ(r) the pairs of two elements per Å and per atom, each counted from both of its atoms, ρ the atoms per Å³ and w an element's weight, G(r) = Σ wᵢ·wⱼ·ρᵢⱼ(r)/(⟨w⟩²·r) − 4πr·ρ. Here ρ = 1/18.666. For X-rays w is taken as the atomic number. At 300 K, in 1/Å²:

| r (Å) | X-rays |
| --- | --- |
| 1.20 | −0.81 |
| 1.30 | −0.88 |
| 1.40 | −0.94 |
| 1.50 | −1.01 |
| 1.60 | −1.08 |
| 1.70 | −1.14 |
| 1.80 | −1.21 |
| 1.90 | −1.28 |
| 2.00 | −1.35 |
| 2.10 | −1.41 |
| 2.20 | −1.48 |
| 2.30 | −1.54 |
| 2.40 | −1.56 |
| 2.50 | −1.20 |
| 2.60 | 0.37 |
| 2.70 | 2.79 |
| 2.80 | 3.98 |
| 2.90 | 4.09 |
| 3.00 | 3.51 |
| 3.10 | 1.92 |
| 3.20 | 0.22 |
| 3.30 | −0.08 |
| 3.40 | 0.16 |
| 3.50 | −0.22 |
| 3.60 | −0.93 |
| 3.70 | −1.33 |
| 3.80 | −1.14 |
| 3.90 | −0.70 |
| 4.00 | −0.75 |
| 4.10 | −1.30 |
| 4.20 | −1.66 |
| 4.30 | −1.46 |
| 4.40 | −0.74 |
| 4.50 | −0.04 |
| 4.60 | −0.03 |
| 4.70 | −0.30 |
| 4.80 | −0.28 |
| 4.90 | 0.05 |
| 5.00 | 0.29 |
| 5.10 | 0.08 |
| 5.20 | 0.64 |
| 5.30 | 2.43 |
| 5.40 | 3.46 |
| 5.50 | 2.69 |
| 5.60 | 1.51 |
| 5.70 | 0.71 |
| 5.80 | −0.19 |
| 5.90 | −0.72 |
| 6.00 | −0.87 |
| 6.10 | −1.20 |
| 6.20 | −1.45 |
| 6.30 | −1.50 |
| 6.40 | −1.81 |
| 6.50 | −2.16 |
| 6.60 | −2.17 |
| 6.70 | −1.70 |
| 6.80 | −0.84 |
| 6.90 | 0.20 |
| 7.00 | 1.30 |
| 7.10 | 2.22 |
| 7.20 | 2.81 |
| 7.30 | 2.64 |
| 7.40 | 1.62 |
| 7.50 | 0.90 |
| 7.60 | 0.61 |
| 7.70 | 0.10 |
| 7.80 | −0.27 |
| 7.90 | −0.47 |
| 8.00 | −0.45 |

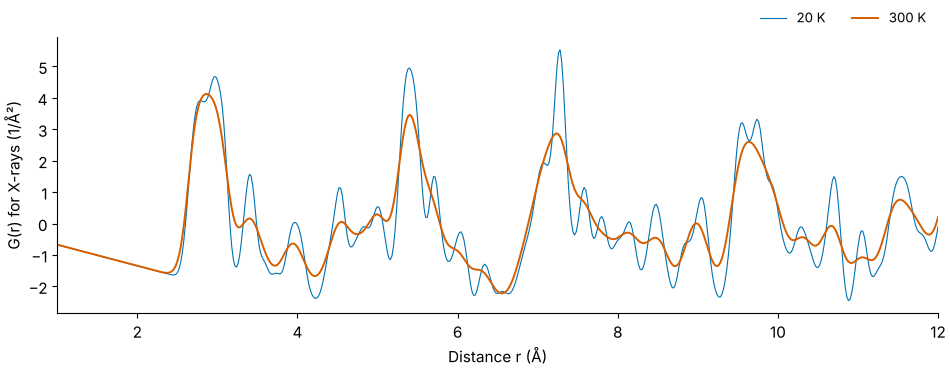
The reduced pair distribution function of S688 at 20 and 300 K, weighted for X-rays. The peaks' widths come from harmonic vibration alone, with no instrument's blur.

#### Kinetic energies and isotopes

An atom's kinetic energy K is half of its share of every mode's energy, and its mean force constant is its mass times its mean square angular frequency. K exceeds the classical 3kT/2 by an amount that, when hot, goes as the force constant over the mass, so among one element's sites the stiffest draws the heavy isotopes most. Modes too soft to count elsewhere are given their classical energy here. For a nominal isotope one unit heavier than the element's mean mass m, whether or not it has one, ln β = (K/kT − 3/2)/(m + 1), to first order in the mass. For the first site below at 300 K that is (41.971/25.852 − 1.5)/(47.87 + 1) = 2.53×10⁻³. Between two phases at equilibrium the difference of their 1000 ln β is the vibrational part of the fractionation, per thousand. In the heaviest elements the nucleus's size matters more.

| Element | Atoms | Nearest neighbour (Å) | K at 20 K (meV) | K at 300 K | K at 600 K | Force constant (N/m) | 1000 ln β at 300 K | At 600 K |
| --- | --- | --- | --- | --- | --- | --- | --- | --- |
| Ti | 1 | 2.696 | 18.632 | 41.971 | 79.178 | 124 | 2.53 | 0.64 |
| Ti | 1 | 2.707 | 16.457 | 41.286 | 78.826 | 97 | 1.99 | 0.50 |
| Ti | 1 | 2.691 | 17.799 | 41.710 | 79.043 | 113 | 2.32 | 0.59 |
| Ti | 1 | 2.646 | 18.061 | 41.794 | 79.087 | 117 | 2.39 | 0.61 |
| Ti | 1 | 2.746 | 16.728 | 41.300 | 78.832 | 97 | 2.00 | 0.51 |
| Ti | 1 | 2.675 | 18.355 | 41.876 | 79.129 | 120 | 2.45 | 0.62 |
| Ti | 1 | 2.705 | 16.702 | 41.326 | 78.846 | 98 | 2.02 | 0.51 |
| Ti | 1 | 2.758 | 17.336 | 41.657 | 79.018 | 112 | 2.28 | 0.58 |
| Ti | 1 | 2.659 | 17.539 | 41.668 | 79.023 | 112 | 2.29 | 0.58 |
| Ti | 1 | 2.749 | 18.420 | 41.906 | 79.144 | 121 | 2.48 | 0.63 |
| Ti | 1 | 2.805 | 15.563 | 41.019 | 78.689 | 86 | 1.77 | 0.45 |
| Ti | 1 | 2.682 | 17.516 | 41.676 | 79.026 | 112 | 2.29 | 0.58 |
| Ti | 1 | 2.692 | 17.247 | 41.503 | 78.936 | 105 | 2.16 | 0.55 |
| Ti | 1 | 2.779 | 16.746 | 41.303 | 78.834 | 97 | 2.00 | 0.51 |
| Ti | 1 | 2.692 | 17.722 | 41.678 | 79.026 | 112 | 2.30 | 0.58 |
| Ti | 1 | 2.675 | 18.026 | 41.785 | 79.082 | 116 | 2.38 | 0.60 |
| Ti | 1 | 2.755 | 16.192 | 41.170 | 78.766 | 92 | 1.89 | 0.48 |
| Ti | 1 | 2.646 | 18.291 | 41.869 | 79.126 | 120 | 2.45 | 0.62 |
| Ti | 1 | 2.749 | 17.115 | 41.418 | 78.893 | 102 | 2.09 | 0.53 |
| Ti | 1 | 2.696 | 18.166 | 41.838 | 79.109 | 119 | 2.42 | 0.61 |
| Ti | 1 | 2.707 | 18.425 | 41.913 | 79.148 | 121 | 2.48 | 0.63 |
| Ti | 1 | 2.769 | 18.794 | 42.024 | 79.205 | 126 | 2.57 | 0.65 |
| Ti | 1 | 2.687 | 17.508 | 41.683 | 79.030 | 112 | 2.30 | 0.58 |
| Ti | 1 | 2.739 | 16.554 | 41.307 | 78.837 | 98 | 2.00 | 0.51 |
| Zn | 1 | 2.692 | 11.748 | 40.100 | 78.222 | 69 | 0.77 | 0.19 |
| Zn | 1 | 2.620 | 11.000 | 39.931 | 78.136 | 60 | 0.67 | 0.17 |
| Zn | 1 | 2.616 | 10.986 | 39.932 | 78.137 | 60 | 0.67 | 0.17 |
| Zn | 1 | 2.747 | 11.910 | 40.189 | 78.268 | 74 | 0.82 | 0.21 |
| Zn | 1 | 2.659 | 11.706 | 40.102 | 78.223 | 69 | 0.77 | 0.19 |
| Zn | 1 | 2.616 | 13.333 | 40.474 | 78.412 | 89 | 0.99 | 0.25 |
| Zn | 1 | 2.620 | 13.302 | 40.467 | 78.408 | 89 | 0.98 | 0.25 |
| Zn | 1 | 2.755 | 11.692 | 40.157 | 78.252 | 72 | 0.80 | 0.20 |
| Ba | 1 | 3.088 | 7.989 | 39.407 | 77.872 | 69 | 0.18 | 0.04 |
| Ba | 1 | 3.087 | 8.001 | 39.409 | 77.873 | 69 | 0.18 | 0.04 |

### Limits

The motion is harmonic, so the peaks are symmetric. These values have no error bar of their own. No G(r) is given for neutrons, since the mean scattering length that divides it is near zero or isn't tabulated.
